# Simulated properties of KY6AgAuBr21, polymorph F2-6

The nominal charges in KY6AgAuBr21 are K +1, Y +3, Ag +1, Au +1 and Br -1. A structure search gave the polymorphs and their orderings their names. “The learned potential” is the interatomic potential of that search. Our DFT code, like VASP, is a plane-wave DFT code. These logs supplement a report on the compound, whose other calculations supply the inputs that aren't derived here.

F2-6, an ordered state, as relaxed in r²SCAN+rVV10 with no U, in fractional coordinates:
P1; a 10.857, b 12.256, c 15.789, α 82.5, β 83.8, γ 75.7
K 0.100 0.068 0.057
K 0.105 0.398 0.391
Y 0.218 0.351 0.134
Y 0.774 0.303 0.516
Y 0.368 0.259 0.890
Y 0.647 0.401 0.760
Y 0.215 0.684 0.476
Y 0.791 0.646 0.854
Y 0.353 0.602 0.225
Y 0.637 0.735 0.092
Y 0.209 0.024 0.796
Y 0.785 0.963 0.188
Y 0.351 0.931 0.557
Y 0.631 0.065 0.424
Ag 0.942 0.221 0.269
Ag 0.923 0.531 0.597
Au 0.991 0.835 0.820
Au 0.009 0.682 0.683
Br 0.769 0.875 0.791
Br 0.980 0.102 0.876
Br 0.042 0.534 0.802
Br 0.210 0.796 0.859
Br 0.723 0.090 0.577
Br 0.885 0.309 0.671
Br 0.358 0.371 0.270
Br 0.458 0.265 0.047
Br 0.655 0.289 0.371
Br 0.543 0.401 0.605
Br 0.245 0.574 0.080
Br 0.125 0.329 0.980
Br 0.399 0.478 0.832
Br 0.617 0.185 0.819
Br 0.820 0.180 0.141
Br 0.979 0.438 0.210
Br 0.013 0.851 0.124
Br 0.205 0.141 0.215
Br 0.760 0.423 0.903
Br 0.878 0.647 0.012
Br 0.334 0.708 0.617
Br 0.448 0.600 0.385
Br 0.683 0.622 0.701
Br 0.546 0.719 0.935
Br 0.242 0.902 0.412
Br 0.114 0.664 0.323
Br 0.381 0.817 0.158
Br 0.601 0.520 0.156
Br 0.813 0.515 0.455
Br 0.969 0.797 0.546
Br 0.997 0.186 0.438
Br 0.185 0.476 0.554
Br 0.731 0.748 0.246
Br 0.872 0.966 0.350
Br 0.358 0.031 0.932
Br 0.452 0.939 0.709
Br 0.663 0.955 0.042
Br 0.541 0.057 0.269
Br 0.251 0.244 0.746
Br 0.112 0.018 0.641
Br 0.376 0.148 0.489
Br 0.600 0.849 0.488
K has 6 Br at 3.07–3.34 Å; Y has 6 Br at 2.68–2.87 Å; Ag has 4 Br at 2.69–2.97 Å; Au has 2 Br at 2.43–2.44 Å.
By those neighbours, no two K share an anion; the Y polyhedra share edges with one another and form chains; no two Ag share an anion; no two Au share an anion. All the bonds between cations and anions together form sheets.

A calculation below may use another cell or other axes, or relax the structure again.

## Charges and bonding of KY6AgAuBr21 in polymorph F2-6

It is one ordered structure, in space group P1.

Bader's analysis divides space at the surfaces across which the electron density has no gradient, so that each nucleus has a basin. The basins were found in the density of all electrons, rebuilt from the projector-augmented waves, with the weights of Yu and Trinkle in critic2. The smooth valence density was then added up in them, since a grid can't resolve the cusps at the nuclei.

The cell has 60 atoms, and these vectors in Å, which fix the axes x, y and z and all fractional coordinates: a₁ = (10.8567, -0.0420, 0.0177); a₂ = (3.0765, 11.8638, 0.0290); a₃ = (1.6929, 1.6602, 15.6103). The density is that of r²SCAN+rVV10 in VASP at 600 eV, on a 2×2×1 mesh of k-points, and is tabulated on a grid of 192×216×270 points.

```
       N       E                     dE             d eps       ncg     rms          rms(c)
DAV:   1    -0.105399875392E+04   -0.10540E+04   -0.11753E+01  3480   0.117E+01    0.606E+00
DAV:   2    -0.105388025624E+04    0.11850E+00   -0.10622E+00  4424   0.406E+00    0.320E+00
DAV:   3    -0.105384028814E+04    0.39968E-01   -0.48425E-01  4392   0.301E+00    0.263E+00
DAV:   4    -0.105384287412E+04   -0.25860E-02   -0.71600E-02  4096   0.866E-01    0.248E+00
DAV:   5    -0.105384118010E+04    0.16940E-02   -0.24590E-02  4216   0.154E+00    0.141E+00
DAV:   6    -0.105384585598E+04   -0.46759E-02   -0.62750E-02  4448   0.131E+00    0.109E+00
DAV:   7    -0.105383876377E+04    0.70922E-02   -0.15790E-02  4360   0.118E+00    0.883E-01
DAV:   8    -0.105383852698E+04    0.23679E-03   -0.16971E-02  4456   0.504E-01    0.424E-01
DAV:   9    -0.105383883237E+04   -0.30539E-03   -0.10663E-03  4160   0.131E-01    0.290E-01
DAV:  10    -0.105383873506E+04    0.97313E-04   -0.50602E-04  3416   0.238E-01    0.932E-02
DAV:  11    -0.105383880058E+04   -0.65527E-04   -0.11031E-03  4128   0.165E-01    0.458E-02
DAV:  12    -0.105383880068E+04   -0.94165E-07   -0.12615E-04  3176   0.468E-02
   1 F= -.10538388E+04 E0= -.10538388E+04  d E =-.395834E-24
```

This is critic2's table, with the atoms in order of atomic number. Volumes are in bohr³, each of 0.14818 Å³. The last column has the valence electrons in each basin, and the columns cp, ncp and mult, which label the sites, aren't used. Nor are Pop and Lap, the sums of the whole density and its Laplacian, which the cusps spoil.

```
* Integrated atomic properties
# Integrable properties 1 to 4
# Id   cp   ncp   Name  Z   mult     Volume            Pop             Lap          electrons
  1    1    1      K    19  --   1.42325490E+02  1.78534303E+01 -9.66502873E-02  8.16888400E+00
  2    2    2      K    19  --   1.39451720E+02  1.80853753E+01  2.14158926E-01  8.17190817E+00
  3    3    3      Br   35  --   2.47769384E+02  3.42874598E+01 -1.91826969E-01  7.41301780E+00
  4    4    4      Br   35  --   2.96665864E+02  3.48965779E+01 -2.75261916E-01  7.69075012E+00
  5    5    5      Br   35  --   2.35778013E+02  3.42433207E+01  6.95192613E-02  7.41480453E+00
  6    6    6      Br   35  --   2.66685997E+02  3.52355967E+01  6.16607807E-01  7.44254798E+00
  7    7    7      Br   35  --   2.77511415E+02  3.48075345E+01  4.83211315E-02  7.69905410E+00
  8    8    8      Br   35  --   2.57177521E+02  3.67737366E+01 -5.33863685E-01  7.67850351E+00
  9    9    9      Br   35  --   2.50618893E+02  3.58209204E+01  2.67638446E-02  7.71044877E+00
  10   10   10     Br   35  --   2.82845575E+02  3.95148400E+01 -2.26211559E-01  7.69521639E+00
  11   11   11     Br   35  --   2.57709153E+02  3.53563394E+01  4.03299018E-01  7.69020891E+00
  12   12   12     Br   35  --   2.75110260E+02  3.45765884E+01  3.26530069E-01  7.69748229E+00
  13   13   13     Br   35  --   2.82798747E+02  3.49583193E+01  4.67267141E-01  7.69292267E+00
  14   14   14     Br   35  --   2.67287655E+02  3.50029533E+01 -2.02851978E-01  7.71147783E+00
  15   15   15     Br   35  --   2.82016629E+02  3.45117505E+01  5.12794152E-01  7.68633744E+00
  16   16   16     Br   35  --   2.78324146E+02  3.49172042E+01  4.21333526E-01  7.67875486E+00
  17   17   17     Br   35  --   2.92755020E+02  3.59613197E+01 -4.28842678E-01  7.65350778E+00
  18   18   18     Br   35  --   2.74598431E+02  3.47268757E+01 -3.63997036E-01  7.66471643E+00
  19   19   19     Br   35  --   2.95226783E+02  3.44235658E+01  2.69039559E-01  7.71116626E+00
  20   20   20     Br   35  --   2.75852487E+02  3.45293017E+01  4.27494718E-02  7.67435034E+00
  21   21   21     Br   35  --   2.90794948E+02  3.76548714E+01  6.86237492E-01  7.68818960E+00
  22   22   22     Br   35  --   2.66155696E+02  3.44250223E+01 -2.46726916E-01  7.67869912E+00
  23   23   23     Br   35  --   2.62511959E+02  3.59384215E+01 -7.29407109E-01  7.68855111E+00
  24   24   24     Br   35  --   2.78481748E+02  3.49158530E+01 -2.66863042E-01  7.69513265E+00
  25   25   25     Br   35  --   2.55272564E+02  3.42855319E+01  1.22792420E+00  7.67486070E+00
  26   26   26     Br   35  --   2.72163325E+02  3.50381102E+01  4.67218915E-01  7.69640070E+00
  27   27   27     Br   35  --   2.76062857E+02  3.48006610E+01  7.35165101E-02  7.69056573E+00
  28   28   28     Br   35  --   2.69074119E+02  3.50414792E+01  2.99319362E-02  7.71227455E+00
  29   29   29     Br   35  --   2.91812941E+02  3.46879177E+01  4.52103473E-02  7.69926411E+00
  30   30   30     Br   35  --   2.87213104E+02  3.44065979E+01  9.66514227E-02  7.68193939E+00
  31   31   31     Br   35  --   2.81848127E+02  3.61562995E+01  2.02966742E-01  7.64055038E+00
  32   32   32     Br   35  --   2.44882386E+02  3.46185188E+01  3.35406764E-01  7.42947379E+00
  33   33   33     Br   35  --   2.52484916E+02  3.46374958E+01  3.68543119E-01  7.66057722E+00
  34   34   34     Br   35  --   2.69646559E+02  3.42143496E+01 -1.16273348E-02  7.64720550E+00
  35   35   35     Br   35  --   2.82255094E+02  3.45283981E+01 -3.29814507E-01  7.69357452E+00
  36   36   36     Br   35  --   2.57523683E+02  3.43173258E+01 -2.33390588E-01  7.69743600E+00
  37   37   37     Br   35  --   2.61369052E+02  3.44267274E+01  3.03166377E-01  7.71542311E+00
  38   38   38     Br   35  --   2.66859251E+02  3.44421163E+01  3.91685542E-02  7.69912986E+00
  39   39   39     Br   35  --   2.78826003E+02  3.44918172E+01 -2.22710320E-01  7.69536273E+00
  40   40   40     Br   35  --   2.66565651E+02  3.47611817E+01 -2.06860278E-01  7.69637005E+00
  41   41   41     Br   35  --   2.80428577E+02  3.52335457E+01  1.51043532E+00  7.69824084E+00
  42   42   42     Br   35  --   2.62332767E+02  3.49486316E+01 -6.31147581E-02  7.69010717E+00
  43   43   43     Br   35  --   2.92769204E+02  4.24029792E+01 -9.44543999E-01  7.70689932E+00
  44   44   44     Br   35  --   2.84214692E+02  3.47539949E+01  1.26567580E-03  7.68756550E+00
  45   45   45     Y    39  --   1.00271782E+02  3.63967268E+01 -4.48972631E-01  8.93034943E+00
  46   46   46     Y    39  --   1.00335565E+02  3.53717866E+01 -4.92771445E-02  8.92458650E+00
  47   47   47     Y    39  --   1.00857480E+02  3.58399474E+01 -1.93501298E-01  8.92015191E+00
  48   48   48     Y    39  --   1.00752355E+02  3.84048521E+01 -1.56153442E+00  8.92041693E+00
  49   49   49     Y    39  --   1.00373626E+02  3.55983320E+01 -1.16444679E-01  8.92224135E+00
  50   50   50     Y    39  --   9.93130482E+01  3.54501227E+01 -2.38224485E-01  8.92754197E+00
  51   51   51     Y    39  --   1.01355807E+02  3.63623617E+01  2.41350135E-03  8.91659658E+00
  52   52   52     Y    39  --   1.00388280E+02  3.79448855E+01 -6.85329757E-02  8.92229468E+00
  53   53   53     Y    39  --   1.00344842E+02  3.88819535E+01 -1.73995879E+00  8.93332963E+00
  54   54   54     Y    39  --   1.00469656E+02  3.67812761E+01  1.08468795E+00  8.93193941E+00
  55   55   55     Y    39  --   9.97846370E+01  3.54752217E+01 -2.06575590E-01  8.92647994E+00
  56   56   56     Y    39  --   1.00114634E+02  3.62686416E+01 -4.55766584E-01  8.92449136E+00
  57   57   57     Ag   47  --   1.51453799E+02  4.49976014E+01  1.58006964E-01  1.84966927E+01
  58   58   58     Ag   47  --   1.47795907E+02  4.84040451E+01 -3.73973514E-02  1.85101877E+01
  59   59   59     Au   79  --   1.95323813E+02  7.37999862E+01  4.73591103E-02  1.88294444E+01
  60   60   60     Au   79  --   1.67756720E+02  7.50733360E+01  5.92256113E-01  1.88534009E+01
------------------------------------------------------------------------------------------------
  Sum                            1.35767504E+04  2.19666193E+03 -6.87161439E-12  5.19999999E+02
```

critic2 took 42.5 s, reading the grids included, with 16 threads (AMD EPYC).

The basins hold 520.000 of the cell's 520 valence electrons, and fill 2011.87 of its 2011.87 Å³. An atom's charge is the valence count that the calculation gives it, less the electrons N in its basin. Its radius is that of a sphere of the basin's volume.

| Site | Atoms | Fractional position | Valence | N | Charge (e) | Volume (Å³) | Radius (Å) |
| --- | --- | --- | --- | --- | --- | --- | --- |
| K1 | 1 | 0.100 0.068 0.057 | 9 | 8.169 | +0.831 | 21.09 | 1.71 |
| K2 | 1 | 0.105 0.398 0.391 | 9 | 8.172 | +0.828 | 20.66 | 1.70 |
| Y1 | 1 | 0.218 0.351 0.134 | 11 | 8.930 | +2.070 | 14.86 | 1.53 |
| Y2 | 1 | 0.774 0.303 0.516 | 11 | 8.925 | +2.075 | 14.87 | 1.53 |
| Y3 | 1 | 0.368 0.259 0.890 | 11 | 8.920 | +2.080 | 14.95 | 1.53 |
| Y4 | 1 | 0.647 0.401 0.760 | 11 | 8.920 | +2.080 | 14.93 | 1.53 |
| Y5 | 1 | 0.215 0.684 0.475 | 11 | 8.922 | +2.078 | 14.87 | 1.53 |
| Y6 | 1 | 0.791 0.646 0.854 | 11 | 8.928 | +2.072 | 14.72 | 1.52 |
| Y7 | 1 | 0.352 0.602 0.225 | 11 | 8.917 | +2.083 | 15.02 | 1.53 |
| Y8 | 1 | 0.637 0.735 0.092 | 11 | 8.922 | +2.078 | 14.88 | 1.53 |
| Y9 | 1 | 0.209 0.024 0.796 | 11 | 8.933 | +2.067 | 14.87 | 1.53 |
| Y10 | 1 | 0.785 0.963 0.188 | 11 | 8.932 | +2.068 | 14.89 | 1.53 |
| Y11 | 1 | 0.351 0.931 0.557 | 11 | 8.927 | +2.073 | 14.79 | 1.52 |
| Y12 | 1 | 0.631 0.065 0.424 | 11 | 8.925 | +2.075 | 14.84 | 1.52 |
| Ag1 | 1 | 0.942 0.221 0.269 | 19 | 18.497 | +0.503 | 22.44 | 1.75 |
| Ag2 | 1 | 0.923 0.531 0.597 | 19 | 18.510 | +0.490 | 21.90 | 1.74 |
| Au1 | 1 | 0.991 0.835 0.820 | 19 | 18.829 | +0.171 | 28.94 | 1.90 |
| Au2 | 1 | 0.009 0.682 0.683 | 19 | 18.853 | +0.147 | 24.86 | 1.81 |
| Br1 | 1 | 0.769 0.875 0.791 | 7 | 7.413 | -0.413 | 36.72 | 2.06 |
| Br2 | 1 | 0.980 0.102 0.876 | 7 | 7.691 | -0.691 | 43.96 | 2.19 |
| Br3 | 1 | 0.042 0.534 0.802 | 7 | 7.415 | -0.415 | 34.94 | 2.03 |
| Br4 | 1 | 0.210 0.796 0.859 | 7 | 7.442 | -0.442 | 39.52 | 2.11 |
| Br5 | 1 | 0.723 0.090 0.577 | 7 | 7.699 | -0.699 | 41.12 | 2.14 |
| Br6 | 1 | 0.885 0.309 0.671 | 7 | 7.678 | -0.678 | 38.11 | 2.09 |
| Br7 | 1 | 0.358 0.371 0.270 | 7 | 7.710 | -0.710 | 37.14 | 2.07 |
| Br8 | 1 | 0.458 0.265 0.047 | 7 | 7.695 | -0.695 | 41.91 | 2.15 |
| Br9 | 1 | 0.655 0.289 0.371 | 7 | 7.690 | -0.690 | 38.19 | 2.09 |
| Br10 | 1 | 0.543 0.401 0.605 | 7 | 7.697 | -0.697 | 40.77 | 2.14 |
| Br11 | 1 | 0.245 0.574 0.080 | 7 | 7.693 | -0.693 | 41.91 | 2.15 |
| Br12 | 1 | 0.125 0.329 0.980 | 7 | 7.712 | -0.712 | 39.61 | 2.11 |
| Br13 | 1 | 0.399 0.478 0.832 | 7 | 7.686 | -0.686 | 41.79 | 2.15 |
| Br14 | 1 | 0.617 0.185 0.819 | 7 | 7.679 | -0.679 | 41.24 | 2.14 |
| Br15 | 1 | 0.820 0.180 0.141 | 7 | 7.654 | -0.654 | 43.38 | 2.18 |
| Br16 | 1 | 0.979 0.438 0.210 | 7 | 7.665 | -0.665 | 40.69 | 2.13 |
| Br17 | 1 | 0.013 0.851 0.124 | 7 | 7.711 | -0.711 | 43.75 | 2.19 |
| Br18 | 1 | 0.205 0.141 0.215 | 7 | 7.674 | -0.674 | 40.88 | 2.14 |
| Br19 | 1 | 0.760 0.423 0.903 | 7 | 7.688 | -0.688 | 43.09 | 2.17 |
| Br20 | 1 | 0.878 0.647 0.012 | 7 | 7.679 | -0.679 | 39.44 | 2.11 |
| Br21 | 1 | 0.334 0.708 0.617 | 7 | 7.689 | -0.689 | 38.90 | 2.10 |
| Br22 | 1 | 0.448 0.600 0.385 | 7 | 7.695 | -0.695 | 41.27 | 2.14 |
| Br23 | 1 | 0.683 0.622 0.701 | 7 | 7.675 | -0.675 | 37.83 | 2.08 |
| Br24 | 1 | 0.546 0.719 0.935 | 7 | 7.696 | -0.696 | 40.33 | 2.13 |
| Br25 | 1 | 0.242 0.902 0.412 | 7 | 7.691 | -0.691 | 40.91 | 2.14 |
| Br26 | 1 | 0.114 0.664 0.323 | 7 | 7.712 | -0.712 | 39.87 | 2.12 |
| Br27 | 1 | 0.381 0.817 0.158 | 7 | 7.699 | -0.699 | 43.24 | 2.18 |
| Br28 | 1 | 0.601 0.520 0.156 | 7 | 7.682 | -0.682 | 42.56 | 2.17 |
| Br29 | 1 | 0.813 0.515 0.455 | 7 | 7.641 | -0.641 | 41.77 | 2.15 |
| Br30 | 1 | 0.969 0.797 0.546 | 7 | 7.429 | -0.429 | 36.29 | 2.05 |
| Br31 | 1 | 0.997 0.186 0.438 | 7 | 7.661 | -0.661 | 37.41 | 2.07 |
| Br32 | 1 | 0.185 0.476 0.554 | 7 | 7.647 | -0.647 | 39.96 | 2.12 |
| Br33 | 1 | 0.731 0.748 0.246 | 7 | 7.694 | -0.694 | 41.83 | 2.15 |
| Br34 | 1 | 0.872 0.966 0.350 | 7 | 7.697 | -0.697 | 38.16 | 2.09 |
| Br35 | 1 | 0.358 0.031 0.932 | 7 | 7.715 | -0.715 | 38.73 | 2.10 |
| Br36 | 1 | 0.452 0.939 0.709 | 7 | 7.699 | -0.699 | 39.54 | 2.11 |
| Br37 | 1 | 0.663 0.955 0.042 | 7 | 7.695 | -0.695 | 41.32 | 2.14 |
| Br38 | 1 | 0.541 0.057 0.269 | 7 | 7.696 | -0.696 | 39.50 | 2.11 |
| Br39 | 1 | 0.251 0.244 0.746 | 7 | 7.698 | -0.698 | 41.56 | 2.15 |
| Br40 | 1 | 0.112 0.018 0.641 | 7 | 7.690 | -0.690 | 38.87 | 2.10 |
| Br41 | 1 | 0.376 0.148 0.489 | 7 | 7.707 | -0.707 | 43.38 | 2.18 |
| Br42 | 1 | 0.600 0.849 0.488 | 7 | 7.688 | -0.688 | 42.12 | 2.16 |

For an error bar the charges were found again in r²SCAN with lighter settings: 500 eV, a 1×1×1 mesh, a grid of 150×180×240 points and no rVV10.

```
* Integrated atomic properties
# Integrable properties 1 to 4
# Id   cp   ncp   Name  Z   mult     Volume            Pop             Lap          electrons
  1    1    1      K    19  --   1.42592001E+02  1.84274379E+01 -5.52803042E-01  8.16763026E+00
  2    2    2      K    19  --   1.39595517E+02  1.78047532E+01  3.71282734E-02  8.17036352E+00
  3    3    3      Br   35  --   2.47398171E+02  3.43576191E+01 -9.21858694E-01  7.41265915E+00
  4    4    4      Br   35  --   2.96678884E+02  3.46017341E+01  3.31519393E+00  7.69127488E+00
  5    5    5      Br   35  --   2.35537516E+02  3.39414825E+01 -4.70575685E-01  7.41508728E+00
  6    6    6      Br   35  --   2.66717669E+02  3.41176226E+01 -1.96282184E+00  7.44310628E+00
  7    7    7      Br   35  --   2.77832033E+02  3.41124694E+01 -5.33171418E-01  7.69970882E+00
  8    8    8      Br   35  --   2.57143506E+02  3.46016618E+01 -3.17984285E-01  7.67767450E+00
  9    9    9      Br   35  --   2.50584884E+02  3.41972222E+01 -9.93244783E-01  7.71055468E+00
  10   10   10     Br   35  --   2.83120627E+02  3.42048026E+01 -1.77632935E-01  7.69493545E+00
  11   11   11     Br   35  --   2.57623108E+02  3.84624663E+01  1.18557376E-01  7.68988750E+00
  12   12   12     Br   35  --   2.75042423E+02  3.41784230E+01 -1.89903751E-01  7.69695323E+00
  13   13   13     Br   35  --   2.83004775E+02  3.52729234E+01  3.55876207E-01  7.69304422E+00
  14   14   14     Br   35  --   2.67459275E+02  3.61114720E+01  2.38081867E-01  7.71103739E+00
  15   15   15     Br   35  --   2.81548228E+02  3.63024587E+01  6.44913749E-01  7.68555836E+00
  16   16   16     Br   35  --   2.77862497E+02  3.41107725E+01  5.84480690E-02  7.67822014E+00
  17   17   17     Br   35  --   2.92786229E+02  3.47238365E+01  6.87981841E-01  7.65480192E+00
  18   18   18     Br   35  --   2.74451738E+02  3.52610228E+01  1.10324421E-01  7.66527695E+00
  19   19   19     Br   35  --   2.94749188E+02  3.58019654E+01  3.01185482E-01  7.71139114E+00
  20   20   20     Br   35  --   2.75630120E+02  3.42260780E+01  7.90726168E-02  7.67441681E+00
  21   21   21     Br   35  --   2.90888618E+02  4.45049530E+01 -8.38751506E-01  7.68832257E+00
  22   22   22     Br   35  --   2.66466854E+02  3.45014144E+01  2.04008764E-01  7.67845145E+00
  23   23   23     Br   35  --   2.62438395E+02  3.45767863E+01  7.26129580E-01  7.68768216E+00
  24   24   24     Br   35  --   2.78552419E+02  3.55836652E+01 -4.49091518E-01  7.69445042E+00
  25   25   25     Br   35  --   2.55167815E+02  3.42154269E+01  1.32356037E+00  7.67432942E+00
  26   26   26     Br   35  --   2.72147791E+02  3.45576049E+01 -9.28920817E-02  7.69592492E+00
  27   27   27     Br   35  --   2.76223171E+02  3.43880214E+01  1.64330540E-01  7.69073778E+00
  28   28   28     Br   35  --   2.69153185E+02  3.42621820E+01 -6.54054982E-01  7.71137280E+00
  29   29   29     Br   35  --   2.91296434E+02  4.30145497E+01 -7.13498850E-01  7.69800617E+00
  30   30   30     Br   35  --   2.86738280E+02  3.42002356E+01  2.53958347E-01  7.68091728E+00
  31   31   31     Br   35  --   2.81903519E+02  3.63172009E+01 -6.42068246E-02  7.64156685E+00
  32   32   32     Br   35  --   2.44650920E+02  3.39993453E+01 -1.31569558E+00  7.42973973E+00
  33   33   33     Br   35  --   2.52359726E+02  3.41902544E+01 -1.69280925E-02  7.66102372E+00
  34   34   34     Br   35  --   2.69484153E+02  3.44736550E+01  3.35466990E-02  7.64747052E+00
  35   35   35     Br   35  --   2.82474406E+02  3.41938858E+01  3.35413889E-01  7.69408684E+00
  36   36   36     Br   35  --   2.57637526E+02  3.56308300E+01 -3.93303478E-03  7.69703135E+00
  37   37   37     Br   35  --   2.61416015E+02  3.42543622E+01  1.87561063E-01  7.71593195E+00
  38   38   38     Br   35  --   2.66879201E+02  3.56862928E+01  9.13134864E-02  7.69888622E+00
  39   39   39     Br   35  --   2.79254489E+02  3.45181641E+01  5.88899452E-01  7.69604893E+00
  40   40   40     Br   35  --   2.66505789E+02  3.44503948E+01 -1.69971960E-01  7.69590333E+00
  41   41   41     Br   35  --   2.80665249E+02  3.46879688E+01  4.53622958E-01  7.69859480E+00
  42   42   42     Br   35  --   2.62554499E+02  3.67157477E+01  1.40235799E+00  7.68975669E+00
  43   43   43     Br   35  --   2.92386384E+02  3.41909628E+01  9.89087159E-02  7.70608289E+00
  44   44   44     Br   35  --   2.83794293E+02  4.41655650E+01  5.75820509E-01  7.68676068E+00
  45   45   45     Y    39  --   1.00432232E+02  3.58059147E+01 -2.91264653E-01  8.93124839E+00
  46   46   46     Y    39  --   1.00605423E+02  3.58288967E+01  2.38110305E-02  8.92609983E+00
  47   47   47     Y    39  --   1.01003185E+02  3.56956904E+01 -6.21646579E-01  8.92157856E+00
  48   48   48     Y    39  --   1.00896261E+02  3.62137013E+01  1.47139314E-01  8.92086951E+00
  49   49   49     Y    39  --   1.00699363E+02  3.73737346E+01 -9.82053394E-02  8.92418538E+00
  50   50   50     Y    39  --   9.94710433E+01  3.56414869E+01  1.01146861E-01  8.92861671E+00
  51   51   51     Y    39  --   1.01612599E+02  3.71383740E+01  1.34709719E+00  8.91825701E+00
  52   52   52     Y    39  --   1.00613164E+02  3.53951384E+01 -2.24972823E-01  8.92390393E+00
  53   53   53     Y    39  --   1.00353749E+02  3.54013033E+01 -3.81245177E-02  8.93355485E+00
  54   54   54     Y    39  --   1.00576406E+02  3.72570818E+01 -6.93304361E-01  8.93277094E+00
  55   55   55     Y    39  --   9.99546717E+01  3.53611352E+01 -8.36967515E-02  8.92783698E+00
  56   56   56     Y    39  --   1.00316712E+02  3.53069645E+01 -1.83786181E-02  8.92606922E+00
  57   57   57     Ag   47  --   1.51212189E+02  4.48423390E+01  1.23141159E-02  1.84941795E+01
  58   58   58     Ag   47  --   1.47453836E+02  4.47176852E+01 -3.84536183E-01  1.85077726E+01
  59   59   59     Au   79  --   1.94565248E+02  7.78224698E+01  2.72129076E-01  1.88257589E+01
  60   60   60     Au   79  --   1.68586756E+02  7.93667682E+01 -1.39668310E+00  1.88546340E+01
------------------------------------------------------------------------------------------------
  Sum                            1.35767504E+04  2.20526638E+03  2.44650966E-11  5.19999998E+02
```

critic2 took 26.9 s, reading the grids included, with 16 threads (AMD EPYC).

Then they were found with those settings in the hybrid HSE06.

```
       N       E                     dE             d eps       ncg     rms          rms(c)
DAV:   1    -0.301276558437E+03   -0.30128E+03   -0.77346E+00   832   0.127E+01    0.744E+00
DAV:   2    -0.301386266011E+03   -0.10971E+00   -0.82815E-01   976   0.239E+00    0.613E+00
DAV:   3    -0.301382388242E+03    0.38778E-02   -0.46840E-02  1168   0.942E-01    0.458E+00
DAV:   4    -0.301375338609E+03    0.70496E-02   -0.15244E-02   976   0.726E-01    0.327E+00
DAV:   5    -0.301373653838E+03    0.16848E-02   -0.87654E-03   704   0.426E-01    0.238E+00
DAV:   6    -0.301373681509E+03   -0.27670E-04   -0.73082E-03   656   0.273E-01    0.179E+00
DAV:   7    -0.301373829470E+03   -0.14796E-03   -0.17836E-03   480   0.196E-01    0.145E+00
DAV:   8    -0.301374053914E+03   -0.22444E-03   -0.20065E-03   448   0.211E-01    0.102E+00
DAV:   9    -0.301374261012E+03   -0.20710E-03   -0.12167E-03   416   0.201E-01    0.862E-01
DAV:  10    -0.301374507507E+03   -0.24649E-03   -0.16694E-03   448   0.184E-01    0.602E-01
DAV:  11    -0.301374671775E+03   -0.16427E-03   -0.75944E-04   416   0.168E-01    0.512E-01
DAV:  12    -0.301374792370E+03   -0.12059E-03   -0.62138E-04   416   0.146E-01    0.364E-01
DAV:  13    -0.301374880334E+03   -0.87964E-04   -0.46527E-04   416   0.135E-01    0.300E-01
DAV:  14    -0.301374946131E+03   -0.65797E-04   -0.37141E-04   416   0.116E-01
   1 F= -.30137495E+03 E0= -.30137495E+03  d E =-.468682E-29
```

```
* Integrated atomic properties
# Integrable properties 1 to 4
# Id   cp   ncp   Name  Z   mult     Volume            Pop             Lap          electrons
  1    1    1      K    19  --   1.42673727E+02  1.84290948E+01 -5.00111839E-01  8.16853611E+00
  2    2    2      K    19  --   1.39699611E+02  1.78060724E+01  3.34398633E-02  8.17126732E+00
  3    3    3      Br   35  --   2.47921958E+02  3.43665789E+01 -7.84297788E-01  7.42182163E+00
  4    4    4      Br   35  --   2.97009349E+02  3.46095886E+01  3.18695134E+00  7.69868489E+00
  5    5    5      Br   35  --   2.35977648E+02  3.39492783E+01  1.00103377E-01  7.42290466E+00
  6    6    6      Br   35  --   2.67281824E+02  3.41270547E+01 -2.04688969E+00  7.45244899E+00
  7    7    7      Br   35  --   2.77910721E+02  3.41172864E+01 -5.43904082E-01  7.70475286E+00
  8    8    8      Br   35  --   2.57316036E+02  3.46048395E+01 -3.45870759E-01  7.68092625E+00
  9    9    9      Br   35  --   2.50532018E+02  3.42005085E+01 -9.94459045E-01  7.71346220E+00
  10   10   10     Br   35  --   2.83184395E+02  3.42098758E+01 -1.46042761E-01  7.69994762E+00
  11   11   11     Br   35  --   2.57821430E+02  3.84677090E+01  1.28322404E-01  7.69518726E+00
  12   12   12     Br   35  --   2.75105433E+02  3.41832240E+01 -1.94750078E-01  7.70207329E+00
  13   13   13     Br   35  --   2.83093763E+02  3.52782370E+01  3.39419619E-01  7.69822387E+00
  14   14   14     Br   35  --   2.67453227E+02  3.61155939E+01  2.02191065E-01  7.71464991E+00
  15   15   15     Br   35  --   2.81670520E+02  3.63077793E+01  6.59798551E-01  7.69125278E+00
  16   16   16     Br   35  --   2.77961227E+02  3.41163061E+01 -1.98549668E-03  7.68403171E+00
  17   17   17     Br   35  --   2.92936147E+02  3.47269237E+01  6.50746156E-01  7.65739290E+00
  18   18   18     Br   35  --   2.74625277E+02  3.52650042E+01  1.10503258E-01  7.66864939E+00
  19   19   19     Br   35  --   2.94882027E+02  3.58082073E+01  4.63689109E-01  7.71690615E+00
  20   20   20     Br   35  --   2.75804150E+02  3.42303293E+01  6.51023963E-02  7.67786879E+00
  21   21   21     Br   35  --   2.91038513E+02  4.45103453E+01 -8.21416556E-01  7.69423610E+00
  22   22   22     Br   35  --   2.66674340E+02  3.45076830E+01  1.59754556E-01  7.68491216E+00
  23   23   23     Br   35  --   2.62708370E+02  3.45826767E+01  9.45326230E-01  7.69382233E+00
  24   24   24     Br   35  --   2.78624224E+02  3.55889388E+01 -4.27334150E-01  7.69991596E+00
  25   25   25     Br   35  --   2.55397946E+02  3.42195957E+01  1.75324837E+00  7.67891210E+00
  26   26   26     Br   35  --   2.72134430E+02  3.45625148E+01 -7.26457575E-02  7.70112007E+00
  27   27   27     Br   35  --   2.76398509E+02  3.43933342E+01  1.00030742E-01  7.69614908E+00
  28   28   28     Br   35  --   2.69193996E+02  3.42662099E+01 -5.92728247E-01  7.71518472E+00
  29   29   29     Br   35  --   2.91459061E+02  4.30195556E+01 -7.00537961E-01  7.70307798E+00
  30   30   30     Br   35  --   2.86949266E+02  3.42057682E+01  1.91423008E-01  7.68682785E+00
  31   31   31     Br   35  --   2.82135361E+02  3.63198237E+01 -6.84567702E-02  7.64433585E+00
  32   32   32     Br   35  --   2.45131562E+02  3.40074073E+01 -1.31927971E+00  7.43787077E+00
  33   33   33     Br   35  --   2.52391385E+02  3.41934798E+01 -7.62482514E-03  7.66371072E+00
  34   34   34     Br   35  --   2.69696567E+02  3.44777185E+01  2.68916539E-02  7.65143806E+00
  35   35   35     Br   35  --   2.82535716E+02  3.41991548E+01  2.88068120E-01  7.69948281E+00
  36   36   36     Br   35  --   2.57827842E+02  3.56363880E+01  3.19182069E-02  7.70240600E+00
  37   37   37     Br   35  --   2.61364812E+02  3.42577114E+01  1.79126297E-01  7.71890278E+00
  38   38   38     Br   35  --   2.66852995E+02  3.56911077E+01  6.08204126E-02  7.70374891E+00
  39   39   39     Br   35  --   2.79434915E+02  3.45233414E+01  5.79489668E-01  7.70124509E+00
  40   40   40     Br   35  --   2.66515259E+02  3.44553579E+01 -1.43126797E-01  7.70081357E+00
  41   41   41     Br   35  --   2.80788984E+02  3.46933579E+01  4.52113607E-01  7.70385171E+00
  42   42   42     Br   35  --   2.62825277E+02  3.67218852E+01  1.28453577E+00  7.69583007E+00
  43   43   43     Br   35  --   2.92583276E+02  3.41955865E+01  8.00804937E-02  7.71084632E+00
  44   44   44     Br   35  --   2.83998244E+02  4.41707282E+01  6.70122714E-01  7.69242909E+00
  45   45   45     Y    39  --   1.00205277E+02  3.57899628E+01 -2.81477407E-01  8.91517313E+00
  46   46   46     Y    39  --   1.00375985E+02  3.58128899E+01  1.98163260E-02  8.91006643E+00
  47   47   47     Y    39  --   1.00772110E+02  3.56798178E+01 -5.95507160E-01  8.90569946E+00
  48   48   48     Y    39  --   1.00662839E+02  3.61976621E+01  1.45947989E-01  8.90492313E+00
  49   49   49     Y    39  --   1.00449559E+02  3.73573549E+01 -1.05575676E-01  8.90782507E+00
  50   50   50     Y    39  --   9.92066414E+01  3.56243864E+01  1.27210290E-01  8.91159197E+00
  51   51   51     Y    39  --   1.01366493E+02  3.71222768E+01  1.31545994E+00  8.90220012E+00
  52   52   52     Y    39  --   1.00386587E+02  3.53793509E+01 -2.00811324E-01  8.90813837E+00
  53   53   53     Y    39  --   1.00108282E+02  3.53850514E+01 -3.97875238E-02  8.91722544E+00
  54   54   54     Y    39  --   1.00341012E+02  3.72412371E+01 -6.14662206E-01  8.91678624E+00
  55   55   55     Y    39  --   9.97398851E+01  3.53456118E+01 -2.40829306E-02  8.91234314E+00
  56   56   56     Y    39  --   1.00090655E+02  3.52910470E+01 -3.61974761E-02  8.91015777E+00
  57   57   57     Ag   47  --   1.50284910E+02  4.48427345E+01  1.83382262E-03  1.84944950E+01
  58   58   58     Ag   47  --   1.46550719E+02  4.47167272E+01 -3.00698148E-01  1.85072114E+01
  59   59   59     Au   79  --   1.93096797E+02  7.78081902E+01 -4.48702177E-01  1.88125664E+01
  60   60   60     Au   79  --   1.67591273E+02  7.93525472E+01 -1.99452102E+00  1.88415365E+01
------------------------------------------------------------------------------------------------
  Sum                            1.35767504E+04  2.20526601E+03 -9.80526771E-12  5.19999998E+02
```

The error bar is the root of the sum of the squares of the two changes in each element's mean. It covers the settings and the choice between these two functionals, and not the choice of how to divide space.

| Element | First run (e) | Lighter settings (e) | HSE06 (e) | ± |
| --- | --- | --- | --- | --- |
| K | +0.830 | +0.831 | +0.830 | 0.002 |
| Y | +2.075 | +2.074 | +2.090 | 0.016 |
| Ag | +0.497 | +0.499 | +0.499 | 0.002 |
| Au | +0.159 | +0.160 | +0.173 | 0.013 |
| Br | -0.664 | -0.663 | -0.669 | 0.005 |

Hirshfeld's rule divides space otherwise. It shares the density at each point among the atoms in proportion to their free, neutral densities, and usually gives smaller charges. Here it was applied to the smooth valence density of the first run.

```
* Integrated atomic properties
# Integrable properties 1 to 4
# Id   cp   ncp   Name  Z   mult     Volume            Pop             Lap          electrons
  1    1    1      K    19  --   2.66315419E+02  1.85331371E+01  1.49843951E+00  8.83033213E+00
  2    2    2      K    19  --   2.45774896E+02  1.87685910E+01  1.52819350E+00  8.83610178E+00
  3    3    3      Br   35  --   2.21111499E+02  3.39503936E+01 -4.17952275E-01  7.08839038E+00
  4    4    4      Br   35  --   2.39626371E+02  3.44183399E+01 -9.10154919E-01  7.22477075E+00
  5    5    5      Br   35  --   2.08174362E+02  3.39011142E+01 -4.60165276E-01  7.08519294E+00
  6    6    6      Br   35  --   2.31054051E+02  3.48787842E+01 -4.79076637E-01  7.09778597E+00
  7    7    7      Br   35  --   2.26723975E+02  3.42480962E+01 -1.08293668E+00  7.15461132E+00
  8    8    8      Br   35  --   2.06478930E+02  3.61891438E+01 -1.10730111E+00  7.10949890E+00
  9    9    9      Br   35  --   2.00029056E+02  3.52183743E+01 -1.19402138E+00  7.12535685E+00
  10   10   10     Br   35  --   2.28782273E+02  3.89440235E+01 -1.13859789E+00  7.13970314E+00
  11   11   11     Br   35  --   2.07382746E+02  3.47743040E+01 -1.13073693E+00  7.12389351E+00
  12   12   12     Br   35  --   2.22643300E+02  3.40074109E+01 -1.11475114E+00  7.14370025E+00
  13   13   13     Br   35  --   2.29526433E+02  3.43920705E+01 -1.10217211E+00  7.14185926E+00
  14   14   14     Br   35  --   2.10487481E+02  3.43904557E+01 -1.21440611E+00  7.11553334E+00
  15   15   15     Br   35  --   2.29313877E+02  3.39474899E+01 -1.09074447E+00  7.13740853E+00
  16   16   16     Br   35  --   2.26725272E+02  3.43511627E+01 -1.09535167E+00  7.12842978E+00
  17   17   17     Br   35  --   2.35957224E+02  3.54754977E+01 -8.45169446E-01  7.18099517E+00
  18   18   18     Br   35  --   2.23389958E+02  3.42353676E+01 -8.79367107E-01  7.18639397E+00
  19   19   19     Br   35  --   2.32438521E+02  3.39345238E+01 -9.46665349E-01  7.23483947E+00
  20   20   20     Br   35  --   2.20093325E+02  3.40292944E+01 -9.05018679E-01  7.18773214E+00
  21   21   21     Br   35  --   2.36712214E+02  3.70910815E+01 -1.10939401E+00  7.13965183E+00
  22   22   22     Br   35  --   2.17451005E+02  3.38577622E+01 -1.09896945E+00  7.12725926E+00
  23   23   23     Br   35  --   2.14981189E+02  3.53741836E+01 -1.09666222E+00  7.13981781E+00
  24   24   24     Br   35  --   2.24225142E+02  3.43429524E+01 -1.12597738E+00  7.13750088E+00
  25   25   25     Br   35  --   2.07827929E+02  3.37161853E+01 -1.06666363E+00  7.12083164E+00
  26   26   26     Br   35  --   2.21094821E+02  3.44747860E+01 -1.10497536E+00  7.14820805E+00
  27   27   27     Br   35  --   2.24035517E+02  3.42329618E+01 -1.10210174E+00  7.13823250E+00
  28   28   28     Br   35  --   2.12355714E+02  3.44301399E+01 -1.20760867E+00  7.11744238E+00
  29   29   29     Br   35  --   2.28083509E+02  3.40926792E+01 -1.18235258E+00  7.11972991E+00
  30   30   30     Br   35  --   2.35348105E+02  3.38442465E+01 -1.08805930E+00  7.13508283E+00
  31   31   31     Br   35  --   2.31356924E+02  3.56760615E+01 -8.22819119E-01  7.17372691E+00
  32   32   32     Br   35  --   2.13424360E+02  3.42625205E+01 -4.83349092E-01  7.08555936E+00
  33   33   33     Br   35  --   2.04766905E+02  3.41453062E+01 -8.68509203E-01  7.18240747E+00
  34   34   34     Br   35  --   2.18914956E+02  3.37361614E+01 -8.33994554E-01  7.18237560E+00
  35   35   35     Br   35  --   2.30300951E+02  3.39651549E+01 -1.09247517E+00  7.14556880E+00
  36   36   36     Br   35  --   2.06635467E+02  3.37370989E+01 -1.13308392E+00  7.13268674E+00
  37   37   37     Br   35  --   2.06161513E+02  3.38220047E+01 -1.19672592E+00  7.12744159E+00
  38   38   38     Br   35  --   2.17665330E+02  3.38829723E+01 -1.09099110E+00  7.15515853E+00
  39   39   39     Br   35  --   2.23621551E+02  3.39170366E+01 -1.12457198E+00  7.13605956E+00
  40   40   40     Br   35  --   2.16672692E+02  3.41957903E+01 -1.10714755E+00  7.14644681E+00
  41   41   41     Br   35  --   2.26631661E+02  3.46689944E+01 -1.10396955E+00  7.14867373E+00
  42   42   42     Br   35  --   2.12985485E+02  3.43788316E+01 -1.10792625E+00  7.13590604E+00
  43   43   43     Br   35  --   2.28768952E+02  4.18079100E+01 -1.22279735E+00  7.12741406E+00
  44   44   44     Br   35  --   2.32659566E+02  3.41899527E+01 -1.09192811E+00  7.13902408E+00
  45   45   45     Y    39  --   2.51991955E+02  3.81046859E+01  3.34955165E+00  1.05928523E+01
  46   46   46     Y    39  --   2.52601084E+02  3.70888087E+01  3.38203217E+00  1.05959897E+01
  47   47   47     Y    39  --   2.56925224E+02  3.75373425E+01  3.32296972E+00  1.05719400E+01
  48   48   48     Y    39  --   2.57738067E+02  4.01094962E+01  3.34802208E+00  1.05792562E+01
  49   49   49     Y    39  --   2.50367130E+02  3.73189102E+01  3.40637612E+00  1.05972312E+01
  50   50   50     Y    39  --   2.41241495E+02  3.71946407E+01  3.54944464E+00  1.06260085E+01
  51   51   51     Y    39  --   2.57051012E+02  3.80532658E+01  3.29918388E+00  1.05622161E+01
  52   52   52     Y    39  --   2.57407587E+02  3.96482984E+01  3.31666285E+00  1.05796807E+01
  53   53   53     Y    39  --   2.51800746E+02  4.06057640E+01  3.40580816E+00  1.06113572E+01
  54   54   54     Y    39  --   2.61234830E+02  3.84949480E+01  3.34257511E+00  1.05997999E+01
  55   55   55     Y    39  --   2.53726428E+02  3.71841642E+01  3.34610112E+00  1.05889740E+01
  56   56   56     Y    39  --   2.50406395E+02  3.79768936E+01  3.34839888E+00  1.05865013E+01
  57   57   57     Ag   47  --   1.82339800E+02  4.52931371E+01  8.86356370E-02  1.87821293E+01
  58   58   58     Ag   47  --   1.76487230E+02  4.86987034E+01  1.56907487E-01  1.87953920E+01
  59   59   59     Au   79  --   1.98621887E+02  7.38353531E+01 -5.44304087E-01  1.88564016E+01
  60   60   60     Au   79  --   1.72099058E+02  7.50871725E+01 -5.67356059E-01  1.88595331E+01
------------------------------------------------------------------------------------------------
  Sum                            1.35767504E+04  2.19666193E+03 -6.13259443E-11  5.19999999E+02
```

critic2 took 50.3 s, reading the grids included, with 16 threads (AMD EPYC).

| Element | Valence | Mean N | Hirshfeld charge (e) | Bader charge (e) |
| --- | --- | --- | --- | --- |
| K | 9 | 8.833 | +0.167 | +0.830 |
| Y | 11 | 10.591 | +0.409 | +2.075 |
| Ag | 19 | 18.789 | +0.211 | +0.497 |
| Au | 19 | 18.858 | +0.142 | +0.159 |
| Br | 7 | 7.142 | -0.142 | -0.664 |

The nominal charges are oxidation states that were assumed with the composition, and not calculated, so they need not be this structure's. Against them the mean Bader charges are K +0.83 for +1 (83%), Y +2.07 for +3 (69%), Ag +0.50 for +1 (50%), Au +0.16 for +1 (16%) and Br -0.66 for -1 (66%).

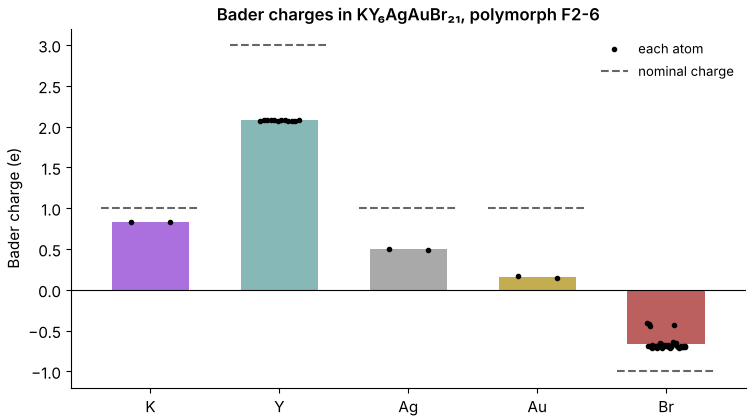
The Bader charge of each atom (dots) and each element's mean (bars), with the assumed nominal charges (dashed).

Neighbours are pairs with no third atom in the sphere that they span, and within 1.2 times either atom's nearest distance, with each distance scaled by the two covalent radii. A contact with under a fifth of the density of the densest one between the same elements is left out, as is one whose line dips twice. Along each pair's straight line the density of all electrons was interpolated, and its least value found. That lies close to the bond critical point of an unbent bond. It is low where closed shells touch, and higher where electrons are shared. Its place divides the distance into two radii.

| Pair | Distance (Å) | In the cell | Least density (e/Å³) | First radius (Å) | Second radius (Å) |
| --- | --- | --- | --- | --- | --- |
| Au1–Br1 | 2.427 | 1 | 0.617 | 1.19 | 1.24 |
| Au2–Br3 | 2.433 | 1 | 0.611 | 1.22 | 1.22 |
| Au1–Br4 | 2.434 | 1 | 0.608 | 1.19 | 1.24 |
| Au2–Br30 | 2.436 | 1 | 0.609 | 1.19 | 1.24 |
| Y10–Br17 | 2.677 | 1 | 0.361 | 1.26 | 1.42 |
| Y9–Br2 | 2.678 | 1 | 0.363 | 1.26 | 1.42 |
| Y1–Br18 | 2.743 | 1 | 0.318 | 1.29 | 1.45 |
| Y1–Br16 | 2.748 | 1 | 0.316 | 1.29 | 1.46 |
| Y2–Br31 | 2.749 | 1 | 0.314 | 1.29 | 1.46 |
| Y12–Br38 | 2.754 | 1 | 0.309 | 1.29 | 1.46 |
| Y8–Br33 | 2.763 | 1 | 0.304 | 1.30 | 1.46 |
| Y5–Br32 | 2.764 | 1 | 0.304 | 1.30 | 1.46 |
| Y4–Br19 | 2.765 | 1 | 0.302 | 1.30 | 1.47 |
| Y6–Br20 | 2.766 | 1 | 0.302 | 1.30 | 1.47 |
| Y2–Br29 | 2.770 | 1 | 0.302 | 1.27 | 1.50 |
| Y11–Br36 | 2.770 | 1 | 0.299 | 1.30 | 1.47 |
| Y3–Br8 | 2.774 | 1 | 0.298 | 1.30 | 1.47 |
| Y4–Br14 | 2.776 | 1 | 0.295 | 1.30 | 1.47 |
| Y10–Br15 | 2.779 | 1 | 0.294 | 1.28 | 1.50 |
| Y7–Br27 | 2.781 | 1 | 0.291 | 1.28 | 1.50 |
| Y7–Br11 | 2.784 | 1 | 0.290 | 1.31 | 1.48 |
| Y5–Br21 | 2.785 | 1 | 0.289 | 1.31 | 1.48 |
| Y9–Br40 | 2.786 | 1 | 0.286 | 1.28 | 1.50 |
| Y3–Br39 | 2.787 | 1 | 0.289 | 1.31 | 1.48 |
| Y8–Br37 | 2.787 | 1 | 0.288 | 1.31 | 1.48 |
| Y3–Br14 | 2.789 | 1 | 0.286 | 1.31 | 1.48 |
| Y4–Br13 | 2.789 | 1 | 0.286 | 1.31 | 1.48 |
| Y11–Br25 | 2.789 | 1 | 0.286 | 1.31 | 1.48 |
| Y11–Br42 | 2.791 | 1 | 0.285 | 1.31 | 1.48 |
| Y7–Br28 | 2.792 | 1 | 0.286 | 1.28 | 1.51 |
| Y12–Br34 | 2.792 | 1 | 0.284 | 1.28 | 1.51 |
| Y2–Br9 | 2.793 | 1 | 0.284 | 1.28 | 1.51 |
| Y4–Br10 | 2.793 | 1 | 0.285 | 1.31 | 1.48 |
| Y8–Br28 | 2.794 | 1 | 0.284 | 1.31 | 1.48 |
| Y12–Br42 | 2.795 | 1 | 0.282 | 1.29 | 1.51 |
| Y5–Br22 | 2.800 | 1 | 0.281 | 1.29 | 1.51 |
| Y12–Br5 | 2.800 | 1 | 0.280 | 1.32 | 1.48 |
| Y11–Br40 | 2.801 | 1 | 0.279 | 1.32 | 1.48 |
| Y6–Br24 | 2.804 | 1 | 0.279 | 1.29 | 1.51 |
| Y11–Br41 | 2.804 | 1 | 0.276 | 1.29 | 1.51 |
| Y3–Br13 | 2.805 | 1 | 0.276 | 1.29 | 1.51 |
| Y8–Br20 | 2.805 | 1 | 0.276 | 1.29 | 1.51 |
| Y5–Br25 | 2.808 | 1 | 0.277 | 1.32 | 1.49 |
| Y10–Br37 | 2.808 | 1 | 0.272 | 1.29 | 1.52 |
| Y6–Br1 | 2.809 | 1 | 0.278 | 1.29 | 1.52 |
| Y2–Br10 | 2.810 | 1 | 0.275 | 1.32 | 1.49 |
| Y11–Br21 | 2.811 | 1 | 0.273 | 1.32 | 1.49 |
| Y1–Br12 | 2.812 | 1 | 0.270 | 1.29 | 1.52 |
| Y5–Br26 | 2.817 | 1 | 0.271 | 1.30 | 1.52 |
| Y7–Br7 | 2.818 | 1 | 0.270 | 1.30 | 1.52 |
| Y8–Br24 | 2.819 | 1 | 0.269 | 1.32 | 1.49 |
| Y1–Br7 | 2.820 | 1 | 0.266 | 1.30 | 1.52 |
| Y3–Br35 | 2.820 | 1 | 0.268 | 1.30 | 1.52 |
| Y7–Br22 | 2.821 | 1 | 0.269 | 1.30 | 1.52 |
| Y6–Br3 | 2.822 | 1 | 0.269 | 1.30 | 1.52 |
| Y2–Br5 | 2.824 | 1 | 0.268 | 1.30 | 1.52 |
| Y12–Br9 | 2.824 | 1 | 0.265 | 1.33 | 1.50 |
| Y12–Br41 | 2.829 | 1 | 0.262 | 1.30 | 1.53 |
| Y1–Br11 | 2.830 | 1 | 0.263 | 1.33 | 1.50 |
| Y10–Br34 | 2.832 | 1 | 0.258 | 1.30 | 1.53 |
| Y9–Br4 | 2.835 | 1 | 0.263 | 1.30 | 1.53 |
| Y8–Br27 | 2.836 | 1 | 0.258 | 1.30 | 1.53 |
| Y9–Br39 | 2.838 | 1 | 0.258 | 1.31 | 1.53 |
| Y1–Br8 | 2.841 | 1 | 0.257 | 1.34 | 1.51 |
| Y3–Br12 | 2.846 | 1 | 0.254 | 1.31 | 1.54 |
| Y6–Br19 | 2.846 | 1 | 0.256 | 1.31 | 1.54 |
| Y4–Br6 | 2.847 | 1 | 0.254 | 1.31 | 1.54 |
| Y9–Br36 | 2.847 | 1 | 0.255 | 1.34 | 1.51 |
| Y10–Br38 | 2.848 | 1 | 0.253 | 1.34 | 1.51 |
| Y4–Br23 | 2.850 | 1 | 0.252 | 1.31 | 1.54 |
| Y7–Br26 | 2.850 | 1 | 0.252 | 1.31 | 1.54 |
| Y10–Br33 | 2.850 | 1 | 0.252 | 1.31 | 1.54 |
| Y9–Br35 | 2.852 | 1 | 0.249 | 1.31 | 1.54 |
| Y2–Br6 | 2.863 | 1 | 0.245 | 1.32 | 1.55 |
| Y6–Br23 | 2.865 | 1 | 0.245 | 1.32 | 1.55 |
| Y5–Br30 | 2.868 | 1 | 0.247 | 1.32 | 1.55 |
| Ag2–Au2 | 2.814 | 1 | 0.264 | 1.35 | 1.46 |
| Ag2–Br29 | 2.694 | 1 | 0.312 | 1.29 | 1.40 |
| Ag1–Br15 | 2.699 | 1 | 0.306 | 1.30 | 1.40 |
| Ag1–Br31 | 2.759 | 1 | 0.271 | 1.32 | 1.43 |
| Ag2–Br32 | 2.788 | 1 | 0.259 | 1.34 | 1.45 |
| Ag1–Br16 | 2.808 | 1 | 0.249 | 1.35 | 1.46 |
| Ag1–Br18 | 2.856 | 1 | 0.226 | 1.37 | 1.49 |
| Ag2–Br6 | 2.928 | 1 | 0.196 | 1.41 | 1.52 |
| Ag2–Br23 | 2.974 | 1 | 0.178 | 1.43 | 1.55 |
| Au1–Au2 | 3.006 | 1 | 0.218 | 1.50 | 1.50 |
| K1–Br17 | 3.068 | 1 | 0.116 | 1.41 | 1.66 |
| K2–Br31 | 3.081 | 1 | 0.113 | 1.42 | 1.66 |
| K2–Br32 | 3.136 | 1 | 0.100 | 1.44 | 1.69 |
| K2–Br7 | 3.144 | 1 | 0.098 | 1.45 | 1.70 |
| K1–Br18 | 3.166 | 1 | 0.094 | 1.46 | 1.71 |
| K1–Br2 | 3.205 | 1 | 0.087 | 1.47 | 1.73 |
| K1–Br35 | 3.218 | 1 | 0.084 | 1.48 | 1.74 |
| K2–Br16 | 3.229 | 1 | 0.085 | 1.49 | 1.74 |
| K1–Br15 | 3.232 | 1 | 0.083 | 1.49 | 1.75 |
| K2–Br29 | 3.249 | 1 | 0.081 | 1.49 | 1.75 |
| K2–Br26 | 3.328 | 1 | 0.067 | 1.53 | 1.80 |
| K1–Br12 | 3.336 | 1 | 0.065 | 1.53 | 1.80 |
| Y6–Au2 | 3.451 | 1 | 0.088 | 1.55 | 1.90 |
| Y6–Au1 | 3.503 | 1 | 0.086 | 1.54 | 1.96 |
| Y9–Au1 | 3.659 | 1 | 0.073 | 1.61 | 2.05 |
| K2–Y1 | 4.175 | 1 | 0.034 | 1.80 | 2.38 |
| K2–Ag1 | 3.908 | 1 | 0.032 | 1.76 | 2.15 |
| K2–Ag2 | 3.942 | 1 | 0.030 | 1.77 | 2.17 |
| K1–Ag1 | 4.058 | 1 | 0.029 | 1.79 | 2.27 |

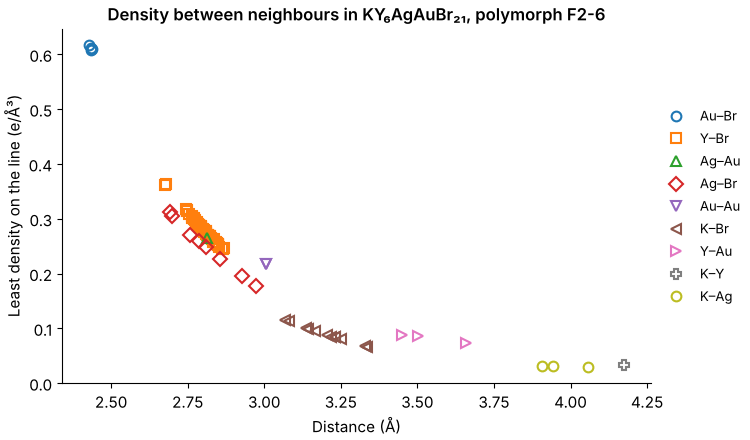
The least electron density on the straight line between each pair of neighbours, against their distance.

This is the density in e/Å³ along the densest contact of each pair of elements, against the share of the way from the first atom to the second.

| Share | Au–Br, 2.43 Å | Y–Br, 2.68 Å | Ag–Au, 2.81 Å | Ag–Br, 2.69 Å | Au–Au, 3.01 Å | K–Br, 3.07 Å | Y–Au, 3.45 Å | K–Y, 4.18 Å | K–Ag, 3.91 Å |
| --- | --- | --- | --- | --- | --- | --- | --- | --- | --- |
| 0.15 | 35.1 | 11.4 | 15.5 | 16.8 | 16.8 | 4.18 | 4.88 | 2.57 | 2.98 |
| 0.20 | 13.7 | 4.5 | 7.92 | 9.2 | 7.03 | 2.69 | 2.45 | 0.998 | 1.3 |
| 0.25 | 6.57 | 2.67 | 3.33 | 4.05 | 2.99 | 1.38 | 1.06 | 0.338 | 0.48 |
| 0.30 | 3.11 | 1.47 | 1.42 | 1.74 | 1.34 | 0.645 | 0.422 | 0.117 | 0.172 |
| 0.35 | 1.57 | 0.791 | 0.668 | 0.806 | 0.67 | 0.298 | 0.18 | 0.0511 | 0.0687 |
| 0.40 | 0.916 | 0.475 | 0.376 | 0.444 | 0.379 | 0.157 | 0.103 | 0.0352 | 0.0376 |
| 0.45 | 0.67 | 0.369 | 0.276 | 0.324 | 0.256 | 0.117 | 0.088 | 0.0347 | 0.0315 |
| 0.50 | 0.618 | 0.381 | 0.272 | 0.32 | 0.218 | 0.133 | 0.1 | 0.0391 | 0.0354 |
| 0.55 | 0.679 | 0.469 | 0.342 | 0.392 | 0.245 | 0.195 | 0.135 | 0.0449 | 0.0467 |
| 0.60 | 0.829 | 0.631 | 0.521 | 0.539 | 0.358 | 0.31 | 0.205 | 0.0531 | 0.0697 |
| 0.65 | 1.06 | 0.877 | 0.915 | 0.776 | 0.64 | 0.506 | 0.349 | 0.072 | 0.123 |
| 0.70 | 1.43 | 1.22 | 1.8 | 1.12 | 1.31 | 0.816 | 0.694 | 0.141 | 0.257 |
| 0.75 | 2.28 | 1.79 | 3.87 | 1.71 | 2.96 | 1.28 | 1.6 | 0.395 | 0.663 |
| 0.80 | 5.89 | 3.75 | 8.66 | 3.64 | 7.05 | 2.26 | 4.21 | 1.22 | 2.06 |
| 0.85 | 23.9 | 15.2 | 20.4 | 14.7 | 16.9 | 7.73 | 11.4 | 3.18 | 6.92 |

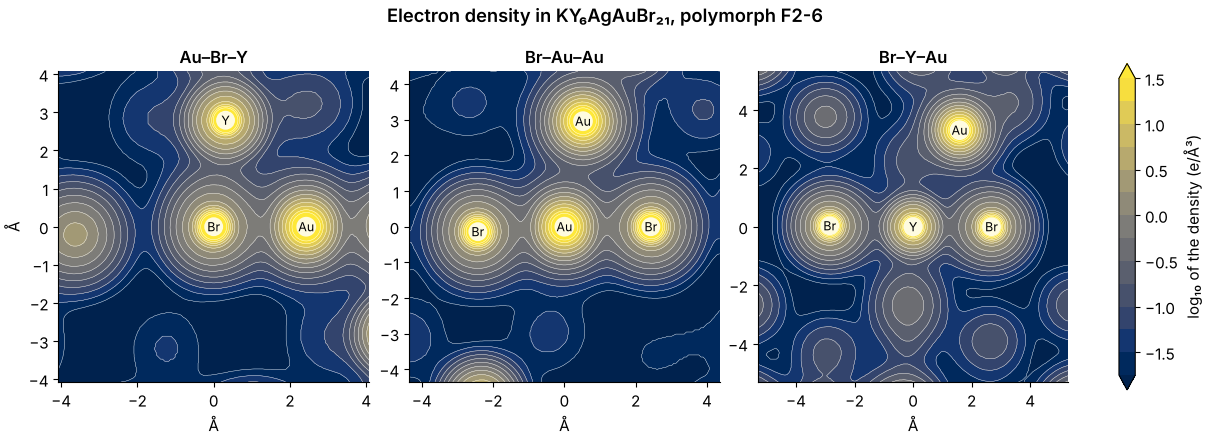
The density of all electrons in planes through Au–Br–Y, Br–Au–Au and Br–Y–Au, with contours a quarter of a decade apart. Atoms within 0.35 Å of a plane are labelled.

The electron localisation function, ELF, is near 1 where electrons pair, 0.5 in a uniform gas, and near 0 between closed shells. It was found from the smooth valence orbitals on a grid of 70×80×96 points, so it is only qualitative near a nucleus, and means nothing inside the cores. These are its values along the same lines.

| Share | Au–Br | Y–Br | Ag–Au | Ag–Br | Au–Au | K–Br | Y–Au | K–Y | K–Ag |
| --- | --- | --- | --- | --- | --- | --- | --- | --- | --- |
| 0.25 | 0.56 | 0.67 | 0.54 | 0.57 | 0.54 | 0.86 | 0.65 | 0.65 | 0.75 |
| 0.30 | 0.45 | 0.59 | 0.41 | 0.43 | 0.45 | 0.76 | 0.41 | 0.19 | 0.38 |
| 0.35 | 0.32 | 0.43 | 0.26 | 0.26 | 0.37 | 0.40 | 0.12 | 0.03 | 0.06 |
| 0.40 | 0.23 | 0.26 | 0.16 | 0.14 | 0.30 | 0.10 | 0.04 | 0.02 | 0.01 |
| 0.45 | 0.24 | 0.21 | 0.13 | 0.13 | 0.21 | 0.05 | 0.06 | 0.03 | 0.02 |
| 0.50 | 0.39 | 0.37 | 0.18 | 0.24 | 0.15 | 0.15 | 0.14 | 0.04 | 0.03 |
| 0.55 | 0.61 | 0.64 | 0.27 | 0.51 | 0.17 | 0.51 | 0.22 | 0.04 | 0.06 |
| 0.60 | 0.76 | 0.80 | 0.35 | 0.74 | 0.24 | 0.77 | 0.27 | 0.04 | 0.08 |
| 0.65 | 0.81 | 0.85 | 0.41 | 0.84 | 0.34 | 0.85 | 0.30 | 0.03 | 0.12 |
| 0.70 | 0.81 | 0.86 | 0.47 | 0.86 | 0.43 | 0.88 | 0.36 | 0.08 | 0.19 |
| 0.75 | 0.77 | 0.83 | 0.55 | 0.84 | 0.54 | 0.88 | 0.46 | 0.38 | 0.31 |

| Pair | Mean ELF where the density is least |
| --- | --- |
| Au–Br | 0.36 |
| Y–Br | 0.19 |
| Ag–Au | 0.15 |
| Ag–Br | 0.14 |
| Au–Au | 0.15 |
| K–Br | 0.04 |
| Y–Au | 0.06 |
| K–Y | 0.02 |
| K–Ag | 0.02 |

Its maxima above 0.6 that lie over 0.45 Å from every nucleus mark bonding pairs, lone pairs, or the closed outer shell of an anion or a cation. One this close to a heavy atom can lie inside its core. In a void with almost no density the function is unreliable. Those over 0.5 Å beyond the nearest atom's covalent radius aren't listed. This is the highest beside each site.

| Nearest site | ELF | Fractional position | Distance (Å) | Next nearest | Its distance (Å) |
| --- | --- | --- | --- | --- | --- |
| Br4 | 0.92 | 0.257 0.750 0.823 | 0.88 | Au1 | 2.82 |
| Br1 | 0.92 | 0.771 0.888 0.740 | 0.81 | Au1 | 2.72 |
| Br30 | 0.92 | 0.957 0.862 0.552 | 0.80 | Au2 | 2.81 |
| Br3 | 0.92 | 0.043 0.475 0.781 | 0.84 | Au2 | 2.76 |
| Br23 | 0.91 | 0.629 0.675 0.677 | 0.85 | Br21 | 3.35 |
| Br6 | 0.91 | 0.943 0.262 0.698 | 0.84 | Br2 | 3.22 |
| Br26 | 0.91 | 0.057 0.712 0.302 | 0.81 | Br17 | 3.11 |
| Br7 | 0.91 | 0.429 0.325 0.271 | 0.83 | Br9 | 2.98 |
| Br35 | 0.91 | 0.429 0.988 0.938 | 0.82 | Br37 | 3.10 |
| Br12 | 0.91 | 0.057 0.362 0.958 | 0.83 | Br3 | 3.01 |
| Br15 | 0.91 | 0.757 0.238 0.135 | 0.85 | Ag1 | 3.02 |
| Br29 | 0.91 | 0.757 0.575 0.448 | 0.83 | Ag2 | 3.03 |
| Br14 | 0.91 | 0.671 0.138 0.844 | 0.81 | Y4 | 3.29 |
| Br11 | 0.91 | 0.186 0.625 0.062 | 0.82 | Br17 | 3.14 |
| Br20 | 0.91 | 0.943 0.662 0.021 | 0.81 | Br17 | 3.26 |
| Br9 | 0.90 | 0.600 0.338 0.344 | 0.84 | Br7 | 2.91 |
| Br31 | 0.90 | 0.014 0.112 0.448 | 0.87 | Ag1 | 3.06 |
| Br32 | 0.90 | 0.229 0.450 0.594 | 0.81 | Y5 | 3.19 |
| Br22 | 0.90 | 0.514 0.625 0.385 | 0.85 | Y7 | 3.31 |
| Br28 | 0.90 | 0.657 0.475 0.188 | 0.86 | Y8 | 3.30 |
| Br19 | 0.90 | 0.714 0.412 0.948 | 0.83 | Y4 | 3.17 |
| Br13 | 0.90 | 0.343 0.512 0.802 | 0.81 | Y3 | 3.19 |
| Br21 | 0.90 | 0.386 0.662 0.646 | 0.82 | Br10 | 3.34 |
| Br39 | 0.90 | 0.186 0.288 0.729 | 0.82 | Y9 | 3.22 |
| Br40 | 0.90 | 0.043 0.050 0.625 | 0.81 | Br31 | 3.22 |
| Br10 | 0.90 | 0.500 0.462 0.583 | 0.83 | Br21 | 3.18 |
| Br33 | 0.90 | 0.786 0.700 0.271 | 0.82 | Y10 | 3.31 |
| Br24 | 0.90 | 0.500 0.675 0.938 | 0.81 | Y8 | 3.24 |
| Br38 | 0.90 | 0.500 0.112 0.240 | 0.83 | Br18 | 3.19 |
| Br25 | 0.90 | 0.186 0.950 0.385 | 0.84 | Br31 | 3.25 |
| Br42 | 0.90 | 0.657 0.800 0.510 | 0.83 | Y12 | 3.31 |
| Br5 | 0.90 | 0.686 0.075 0.625 | 0.84 | Y12 | 3.32 |
| Br8 | 0.90 | 0.514 0.300 0.052 | 0.84 | Y1 | 3.28 |
| Br37 | 0.90 | 0.600 0.000 0.031 | 0.79 | Br35 | 3.12 |
| Br27 | 0.90 | 0.329 0.862 0.125 | 0.87 | K1 | 3.23 |
| Br34 | 0.90 | 0.929 0.925 0.375 | 0.79 | Br30 | 2.96 |
| Br41 | 0.90 | 0.357 0.200 0.521 | 0.84 | Y11 | 3.29 |
| Br16 | 0.90 | 0.929 0.488 0.188 | 0.79 | Br20 | 3.19 |
| Br36 | 0.90 | 0.514 0.962 0.708 | 0.80 | Br1 | 3.07 |
| Br18 | 0.90 | 0.257 0.112 0.250 | 0.82 | Br38 | 3.03 |
| Br2 | 0.90 | 0.929 0.162 0.865 | 0.82 | Y9 | 3.25 |
| Br17 | 0.90 | 0.043 0.788 0.146 | 0.81 | Br26 | 3.08 |
| K1 | 0.88 | 0.114 0.025 0.031 | 0.68 | Br17 | 2.81 |
| K2 | 0.88 | 0.114 0.450 0.375 | 0.69 | Br26 | 2.65 |
| Y9 | 0.74 | 0.229 0.025 0.833 | 0.65 | Br35 | 2.23 |
| Y10 | 0.74 | 0.814 0.962 0.219 | 0.61 | Br34 | 2.24 |
| Y1 | 0.74 | 0.229 0.362 0.167 | 0.58 | Br7 | 2.29 |
| Y6 | 0.74 | 0.786 0.600 0.875 | 0.63 | Br19 | 2.24 |
| Y2 | 0.74 | 0.814 0.300 0.542 | 0.62 | Br6 | 2.29 |
| Y4 | 0.74 | 0.700 0.375 0.750 | 0.60 | Br6 | 2.27 |
| Y3 | 0.74 | 0.371 0.212 0.906 | 0.59 | Br35 | 2.25 |
| Y7 | 0.74 | 0.300 0.638 0.229 | 0.63 | Br26 | 2.35 |
| Y8 | 0.74 | 0.586 0.750 0.115 | 0.62 | Br27 | 2.23 |
| Y5 | 0.73 | 0.271 0.662 0.469 | 0.61 | Br22 | 2.24 |
| Y11 | 0.73 | 0.343 0.888 0.573 | 0.58 | Br21 | 2.24 |
| Y12 | 0.73 | 0.629 0.112 0.406 | 0.61 | Br9 | 2.24 |
| Au2 | 0.64 | 0.029 0.712 0.667 | 0.50 | Br30 | 2.13 |
| Au1 | 0.64 | 0.014 0.838 0.844 | 0.48 | Br4 | 2.09 |
| Ag1 | 0.63 | 0.943 0.262 0.260 | 0.51 | Br16 | 2.31 |
| Ag2 | 0.62 | 0.929 0.488 0.604 | 0.52 | Br6 | 2.43 |

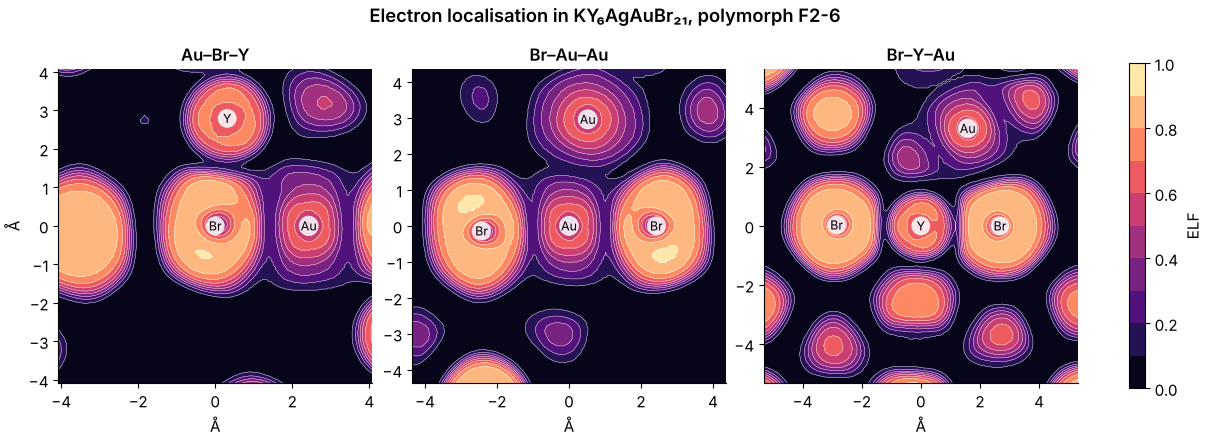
The electron localisation function of the valence electrons in planes through Au–Br–Y, Br–Au–Au and Br–Y–Au. Atoms within 0.35 Å of a plane are labelled, and values inside their cores mean nothing. Any specks or ragged edges where the density is low are numerical noise.

VASP averages an electron's electrostatic energy in the smooth density over a small sphere round each nucleus. Between atoms of one element, a lower energy tends to bind the core electrons more tightly. It isn't a core level, which also feels exchange and correlation, and the true shape of the atom's own shells inside its sphere. So calculated core levels can split by more or less. These are VASP's values in eV, with the atoms in order of atomic number.

```
 average (electrostatic) potential at core
       1 -84.6860       2 -84.9003       3 -69.7054       4 -68.5124       5 -69.8231
       6 -69.5380       7 -69.1486       8 -69.6517       9 -69.4534      10 -69.1451
      11 -69.3870      12 -69.2563      13 -69.1596      14 -69.5285      15 -69.4040
      16 -69.3782      17 -68.8183      18 -68.7892      19 -68.3025      20 -68.7959
      21 -69.2316      22 -69.2941      23 -69.3807      24 -69.2533      25 -69.6676
      26 -69.2185      27 -69.2342      28 -69.4836      29 -69.3677      30 -69.2127
      31 -69.0802      32 -69.7849      33 -68.9828      34 -69.1625      35 -68.9872
      36 -69.2618      37 -69.4507      38 -69.1404      39 -69.1384      40 -69.0092
      41 -69.1969      42 -69.3493      43 -69.3589      44 -69.2667      45 -44.2376
      46 -44.3590      47 -44.5271      48 -44.5720      49 -44.4871      50 -44.5404
      51 -44.5349      52 -44.3516      53 -44.2322      54 -43.9860      55 -44.3867
      56 -44.3712      57 -97.0213      58 -97.5521      59 -97.9703      60 -98.3705
```

| Site | Energy at the core (eV) | Below the element's mean (eV) | Madelung potential of the Bader charges (V) | Of the nominal charges (V) |
| --- | --- | --- | --- | --- |
| K1 | -84.686 | -0.11 | -6.16 | -8.21 |
| K2 | -84.900 | +0.11 | -5.50 | -7.09 |
| Y1 | -44.238 | -0.14 | -13.51 | -19.95 |
| Y2 | -44.359 | -0.02 | -13.24 | -19.10 |
| Y3 | -44.527 | +0.14 | -13.31 | -19.54 |
| Y4 | -44.572 | +0.19 | -13.06 | -18.82 |
| Y5 | -44.487 | +0.10 | -13.04 | -18.73 |
| Y6 | -44.540 | +0.16 | -12.86 | -18.40 |
| Y7 | -44.535 | +0.15 | -13.30 | -19.43 |
| Y8 | -44.352 | -0.03 | -13.46 | -19.71 |
| Y9 | -44.232 | -0.15 | -13.49 | -19.54 |
| Y10 | -43.986 | -0.40 | -13.94 | -20.36 |
| Y11 | -44.387 | 0.00 | -13.12 | -18.83 |
| Y12 | -44.371 | -0.01 | -13.28 | -19.20 |
| Ag1 | -97.021 | -0.27 | -5.07 | -9.07 |
| Ag2 | -97.552 | +0.27 | -3.64 | -5.83 |
| Au1 | -97.970 | -0.20 | -2.15 | -6.83 |
| Au2 | -98.371 | +0.20 | -0.98 | -4.85 |
| Br1 | -69.705 | +0.46 | +2.61 | +7.78 |
| Br2 | -68.512 | -0.73 | +4.98 | +7.37 |
| Br3 | -69.823 | +0.58 | +3.37 | +9.05 |
| Br4 | -69.538 | +0.29 | +2.69 | +7.28 |
| Br5 | -69.149 | -0.10 | +6.47 | +9.23 |
| Br6 | -69.652 | +0.41 | +7.05 | +10.77 |
| Br7 | -69.453 | +0.21 | +7.22 | +9.88 |
| Br8 | -69.145 | -0.10 | +6.43 | +8.92 |
| Br9 | -69.387 | +0.14 | +6.65 | +9.73 |
| Br10 | -69.256 | +0.01 | +6.91 | +10.02 |
| Br11 | -69.160 | -0.09 | +6.23 | +8.62 |
| Br12 | -69.528 | +0.28 | +7.13 | +9.54 |
| Br13 | -69.404 | +0.16 | +6.42 | +9.08 |
| Br14 | -69.378 | +0.13 | +6.18 | +8.81 |
| Br15 | -68.818 | -0.43 | +4.70 | +7.09 |
| Br16 | -68.789 | -0.46 | +5.09 | +7.44 |
| Br17 | -68.302 | -0.94 | +5.12 | +6.92 |
| Br18 | -68.796 | -0.45 | +5.13 | +7.37 |
| Br19 | -69.232 | -0.01 | +6.50 | +9.17 |
| Br20 | -69.294 | +0.05 | +6.44 | +9.45 |
| Br21 | -69.381 | +0.14 | +6.83 | +10.53 |
| Br22 | -69.253 | +0.01 | +6.78 | +9.64 |
| Br23 | -69.668 | +0.42 | +7.09 | +11.08 |
| Br24 | -69.219 | -0.03 | +6.55 | +8.94 |
| Br25 | -69.234 | -0.01 | +6.56 | +9.38 |
| Br26 | -69.484 | +0.24 | +7.27 | +9.97 |
| Br27 | -69.368 | +0.12 | +6.61 | +9.09 |
| Br28 | -69.213 | -0.03 | +6.10 | +8.63 |
| Br29 | -69.080 | -0.17 | +5.17 | +8.18 |
| Br30 | -69.785 | +0.54 | +3.35 | +8.79 |
| Br31 | -68.983 | -0.26 | +5.59 | +8.41 |
| Br32 | -69.162 | -0.08 | +5.56 | +9.11 |
| Br33 | -68.987 | -0.26 | +6.12 | +8.63 |
| Br34 | -69.262 | +0.02 | +6.58 | +9.37 |
| Br35 | -69.451 | +0.21 | +7.08 | +9.45 |
| Br36 | -69.140 | -0.11 | +6.54 | +9.18 |
| Br37 | -69.138 | -0.11 | +6.27 | +8.84 |
| Br38 | -69.009 | -0.24 | +6.40 | +9.08 |
| Br39 | -69.197 | -0.05 | +6.56 | +9.34 |
| Br40 | -69.349 | +0.10 | +6.78 | +10.42 |
| Br41 | -69.359 | +0.11 | +6.91 | +9.77 |
| Br42 | -69.267 | +0.02 | +6.48 | +9.40 |

The Madelung potentials are Ewald sums over point charges at the other nuclei. A higher one binds electrons more tightly, but it leaves out the atom's own charge and the shapes of its neighbours, so it need not follow small shifts. Their energy, E = ½ Σ qV, is -4.31 eV per atom with the Bader charges and -9.30 with the nominal ones.

## Thermal expansion and heat capacity of polymorph F2-6

The phonons here are calculated in the learned interatomic potential that was used for the structure search.

A harmonic crystal doesn't expand. A real one does because its frequencies change with strain, so that straining it can lower the phonons' free energy at the cost of some elastic energy. Two routes are taken. The first expands to first order about the static structure, which gives every direction. The second finds the least of the free energy over several volumes, which also gives the bulk modulus against temperature, but it keeps the static shape of the cell at each volume. Neither includes the change of frequency that the phonons' own amplitudes bring.

### Polymorph F2-6

The structure (P1, 60 atoms) was taken from DFT and relaxed again in the learned potential, since phonons need a structure at rest in the forces that are used. Its volume went from 33.531 to 33.549 Å³ per atom, a change of 0.1%, and the furthest that an atom moved within the cell was 0.314 Å. The conventional cell is then a = 10.854, b = 12.273 and c = 15.798 Å, with α = 82.6°, β = 84.0° and γ = 75.3°.

The force constants come from moving each of the 60 atoms of the primitive cell by ±0.02 Å along three axes, in a supercell of 1200 atoms whose shortest repeat is 36.7 Å. On a mesh of 8×6×6 wave vectors, which avoids Γ, the frequencies reach 7.83 THz and average 3.34 THz. As interpolated, the lowest is imaginary, at 0.11i THz, and the 0.03% of the modes that are imaginary or under 0.1 THz are left out of every sum.

The softest interpolated modes were calculated again in supercells that hold their wave vectors, which are given in the conventional cell's reciprocal axes.

| q | Atoms in the supercell | Lowest mode as interpolated (THz) | Calculated directly (THz) |
| --- | --- | --- | --- |
| (−1/18, 1/9, −1/18) | 1080 | 0.14i | 0.10 |
| (1/8, −1/8, 1/8) | 480 | 0.12i | 0.15 |

The mesh's modes are spread as follows, per atom of the crystal. Each mode is divided among the elements by their shares of its kinetic energy.

| Frequency (THz) | All | K | Br | Y | Ag | Au |
| --- | --- | --- | --- | --- | --- | --- |
| 0.00 to 0.26 | 0.0060 | 0.0001 | 0.0039 | 0.0012 | 0.0003 | 0.0004 |
| 0.26 to 0.52 | 0.0544 | 0.0023 | 0.0349 | 0.0090 | 0.0039 | 0.0043 |
| 0.52 to 0.78 | 0.1330 | 0.0040 | 0.0822 | 0.0179 | 0.0149 | 0.0140 |
| 0.78 to 1.04 | 0.1616 | 0.0030 | 0.1033 | 0.0235 | 0.0153 | 0.0165 |
| 1.04 to 1.30 | 0.1691 | 0.0035 | 0.1141 | 0.0257 | 0.0158 | 0.0100 |
| 1.30 to 1.57 | 0.2341 | 0.0034 | 0.1731 | 0.0313 | 0.0095 | 0.0168 |
| 1.57 to 1.83 | 0.1957 | 0.0029 | 0.1550 | 0.0230 | 0.0043 | 0.0104 |
| 1.83 to 2.09 | 0.1405 | 0.0020 | 0.1178 | 0.0145 | 0.0027 | 0.0036 |
| 2.09 to 2.35 | 0.1372 | 0.0027 | 0.1154 | 0.0152 | 0.0018 | 0.0021 |
| 2.35 to 2.61 | 0.1126 | 0.0022 | 0.0835 | 0.0169 | 0.0050 | 0.0050 |
| 2.61 to 2.87 | 0.1064 | 0.0036 | 0.0814 | 0.0166 | 0.0037 | 0.0012 |
| 2.87 to 3.13 | 0.1157 | 0.0017 | 0.0864 | 0.0247 | 0.0027 | 0.0003 |
| 3.13 to 3.39 | 0.0333 | 0.0077 | 0.0209 | 0.0007 | 0.0033 | 0.0007 |
| 3.39 to 3.65 | 0.0333 | 0.0072 | 0.0241 | 0.0008 | 0.0011 | 0.0000 |
| 3.65 to 3.91 | 0.1341 | 0.0007 | 0.1298 | 0.0025 | 0.0011 | 0.0001 |
| 3.91 to 4.18 | 0.2127 | 0.0059 | 0.1960 | 0.0043 | 0.0062 | 0.0003 |
| 4.18 to 4.44 | 0.1031 | 0.0072 | 0.0868 | 0.0019 | 0.0069 | 0.0003 |
| 4.44 to 4.70 | 0.0492 | 0.0108 | 0.0365 | 0.0017 | 0.0002 | 0.0000 |
| 4.70 to 4.96 | 0.1675 | 0.0058 | 0.1535 | 0.0080 | 0.0002 | 0.0000 |
| 4.96 to 5.22 | 0.0834 | 0.0179 | 0.0419 | 0.0234 | 0.0002 | 0.0000 |
| 5.22 to 5.48 | 0.0655 | 0.0013 | 0.0310 | 0.0329 | 0.0001 | 0.0002 |
| 5.48 to 5.74 | 0.0813 | 0.0016 | 0.0358 | 0.0435 | 0.0003 | 0.0001 |
| 5.74 to 6.00 | 0.0792 | 0.0007 | 0.0404 | 0.0377 | 0.0002 | 0.0001 |
| 6.00 to 6.26 | 0.0631 | 0.0004 | 0.0327 | 0.0298 | 0.0001 | 0.0001 |
| 6.26 to 6.52 | 0.0922 | 0.0004 | 0.0335 | 0.0581 | 0.0001 | 0.0001 |
| 6.52 to 6.78 | 0.0828 | 0.0003 | 0.0270 | 0.0551 | 0.0001 | 0.0002 |
| 6.78 to 7.05 | 0.0661 | 0.0003 | 0.0210 | 0.0444 | 0.0001 | 0.0003 |
| 7.05 to 7.31 | 0.0286 | 0.0001 | 0.0106 | 0.0165 | 0.0000 | 0.0014 |
| 7.31 to 7.57 | 0.0383 | 0.0001 | 0.0179 | 0.0134 | 0.0000 | 0.0070 |
| 7.57 to 7.83 | 0.0196 | 0.0001 | 0.0096 | 0.0057 | 0.0000 | 0.0042 |

#### Heat capacity and entropy

With x = hν/kT, a mode adds k·x²eˣ/(eˣ − 1)² to the heat capacity, k[x/(eˣ − 1) − ln(1 − e⁻ˣ)] to the entropy, and hν/2 + kT ln(1 − e⁻ˣ) to the free energy. These are averaged over the mesh, and given per atom. The mean square frequency is 15.08 THz², which corresponds to a Debye temperature of (h/k)·√(5⟨ν²⟩/3) = 241 K.

| T (K) | Free energy (meV) | Energy (meV) | Entropy (k) | Cv (k) | Cv (J/(g K)) |
| --- | --- | --- | --- | --- | --- |
| 0 | 20.70 | 20.70 | 0.0000 | 0.0000 | 0.0000 |
| 30 | 20.11 | 21.75 | 0.6367 | 0.9579 | 0.0935 |
| 40 | 19.42 | 22.72 | 0.9562 | 1.2710 | 0.1241 |
| 50 | 18.46 | 23.93 | 1.2697 | 1.5414 | 0.1505 |
| 75 | 14.93 | 27.84 | 1.9978 | 2.0455 | 0.1997 |
| 100 | 9.92 | 32.61 | 2.6324 | 2.3552 | 0.2299 |
| 125 | 3.65 | 37.90 | 3.1799 | 2.5448 | 0.2484 |
| 150 | −3.73 | 43.52 | 3.6553 | 2.6650 | 0.2601 |
| 200 | −21.24 | 55.33 | 4.4428 | 2.7995 | 0.2733 |
| 250 | −41.79 | 67.55 | 5.0756 | 2.8676 | 0.2799 |
| 300 | −64.83 | 80.00 | 5.6021 | 2.9063 | 0.2837 |
| 350 | −89.96 | 92.58 | 6.0520 | 2.9303 | 0.2860 |
| 400 | −116.90 | 105.24 | 6.4444 | 2.9461 | 0.2876 |
| 450 | −145.43 | 117.96 | 6.7921 | 2.9570 | 0.2886 |
| 500 | −175.38 | 130.71 | 7.1041 | 2.9649 | 0.2894 |
| 600 | −239.00 | 156.31 | 7.6457 | 2.9753 | 0.2904 |
| 700 | −306.91 | 181.98 | 8.1048 | 2.9816 | 0.2910 |
| 800 | −378.51 | 207.69 | 8.5032 | 2.9857 | 0.2914 |
| 900 | −453.33 | 233.44 | 8.8551 | 2.9885 | 0.2917 |
| 1000 | −531.02 | 259.20 | 9.1700 | 2.9905 | 0.2919 |

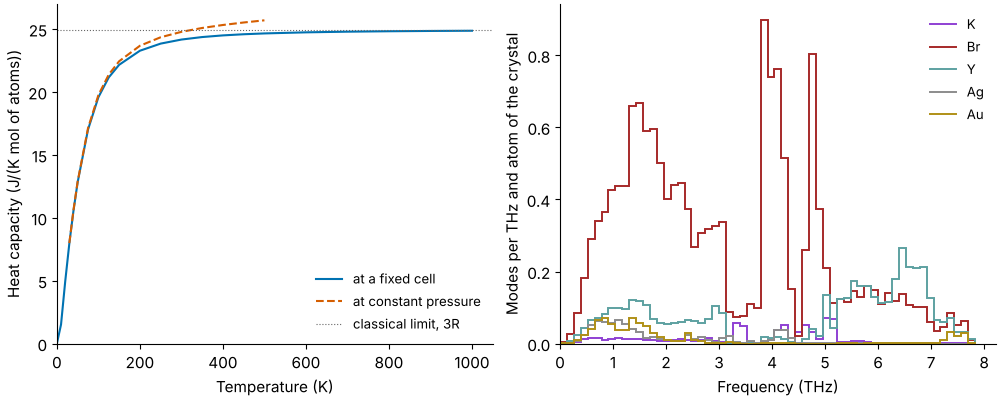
The lattice's heat capacity in F2-6 (left), and the density of the phonons from which it comes, divided among the elements by their shares of each mode's kinetic energy (right). The curve at constant pressure ends before the strain from warming passes 1.7% in the mean or 3% in one direction.

#### Stiffness

The cell was strained by ±0.6% in each of the six Voigt directions, with shears as engineering strains, and its atoms were relaxed each time. x, y and z are the Cartesian axes in which the conventional cell's unit vectors are a = (1.000, 0.000, 0.000), b = (0.254, 0.967, 0.001), c = (0.106, 0.104, 0.989). Stresses are in GPa, and positive in tension.

| Strain | xx | yy | zz | yz | xz | xy | Energy (meV/atom) | Largest shift (Å) |
| --- | --- | --- | --- | --- | --- | --- | --- | --- |
| +xx | 0.101 | 0.051 | 0.044 | 0.002 | −0.002 | 0.022 | 0.069 | 0.027 |
| −xx | −0.110 | −0.053 | −0.049 | −0.002 | 0.001 | −0.021 | 0.073 | 0.027 |
| +yy | 0.052 | 0.103 | 0.051 | 0.018 | 0.009 | 0.012 | 0.070 | 0.020 |
| −yy | −0.053 | −0.108 | −0.053 | −0.019 | −0.008 | −0.009 | 0.072 | 0.020 |
| +zz | 0.044 | 0.050 | 0.107 | 0.023 | −0.004 | 0.006 | 0.073 | 0.039 |
| −zz | −0.049 | −0.054 | −0.116 | −0.022 | 0.005 | −0.006 | 0.076 | 0.033 |
| +yz | 0.002 | 0.018 | 0.022 | 0.039 | 0.001 | 0.010 | 0.025 | 0.012 |
| −yz | −0.002 | −0.018 | −0.023 | −0.039 | −0.001 | −0.010 | 0.029 | 0.012 |
| +xz | −0.002 | 0.008 | −0.005 | 0.001 | 0.032 | −0.003 | 0.020 | 0.019 |
| −xz | 0.002 | −0.009 | 0.005 | −0.001 | −0.033 | 0.003 | 0.020 | 0.015 |
| +xy | 0.022 | 0.010 | 0.006 | 0.010 | −0.003 | 0.042 | 0.030 | 0.015 |
| −xy | −0.022 | −0.011 | −0.006 | −0.010 | 0.003 | −0.041 | 0.030 | 0.015 |

Each column of the stiffness is the difference between two such stresses over 0.012. So C₁₁ = (0.101 − (−0.110))/0.012 = 17.6 GPa. Making the matrix symmetric and giving it the relaxed structure's symmetry changes no entry by more than 0.1 GPa.

| C (GPa) | xx | yy | zz | yz | xz | xy |
| --- | --- | --- | --- | --- | --- | --- |
| xx | 17.6 | 8.7 | 7.8 | 0.3 | −0.2 | 3.6 |
| yy | 8.7 | 17.6 | 8.7 | 3.1 | 1.4 | 1.7 |
| zz | 7.8 | 8.7 | 18.6 | 3.7 | −0.8 | 1.0 |
| yz | 0.3 | 3.1 | 3.7 | 6.5 | 0.1 | 1.6 |
| xz | −0.2 | 1.4 | −0.8 | 0.1 | 5.4 | −0.5 |
| xy | 3.6 | 1.7 | 1.0 | 1.6 | −0.5 | 6.9 |

Its least eigenvalue is 3.4 GPa, so it resists every strain. Its inverse is the compliance S, and one over the sum of S's upper left nine entries is the static bulk modulus under even pressure, 10.3 GPa.

#### Grüneisen parameters

The force constants were calculated again in each of the twelve strained cells. A mode with eigenvector e and angular frequency ω then has γᵢ = −⟨e|∂D/∂εᵢ|e⟩/(2ω²) = −∂ln ω/∂εᵢ, where D is the dynamical matrix, and its volume parameter is the mean of γ along x, y and z. The optical modes at Γ are these. Modes within 0.005 THz share their mean. No separate long-range electric term is added to the phonons, so the splitting of longitudinal from transverse optical modes is missing at Γ and rough near it.

| Mode | THz | Mostly | γ xx | γ yy | γ zz | γ volume |
| --- | --- | --- | --- | --- | --- | --- |
| 4 | 0.48 | Br 56% | 3.08 | 1.30 | 5.05 | 3.15 |
| 5 | 0.55 | Br 68% | −0.30 | 0.24 | 5.42 | 1.79 |
| 6 | 0.56 | Br 72% | 0.81 | 1.84 | 4.33 | 2.33 |
| 7 | 0.60 | Br 68% | 0.88 | −0.05 | 6.39 | 2.41 |
| 8 | 0.66 | Br 64% | 3.85 | 3.44 | 5.65 | 4.31 |
| 9 | 0.72 | Br 54% | 2.65 | 1.03 | 2.39 | 2.02 |
| 10 | 0.74 | Br 50% | −0.35 | −0.03 | 3.02 | 0.88 |
| 11 | 0.76 | Br 59% | 0.56 | 1.04 | 4.48 | 2.03 |
| 12 | 0.79 | Br 67% | 1.18 | 2.03 | 1.87 | 1.69 |
| 13 | 0.81 | Br 68% | 1.40 | 2.07 | 1.69 | 1.72 |
| 14 | 0.83 | Br 59% | 1.30 | 1.68 | 2.28 | 1.75 |
| 15 | 0.83 | Br 58% | 0.81 | 0.96 | 1.97 | 1.25 |
| 16 | 0.91 | Br 54% | 1.00 | 1.58 | 1.16 | 1.25 |
| 17 | 0.94 | Br 68% | 2.55 | 1.49 | 2.45 | 2.16 |
| 18 | 0.98 | Br 66% | 0.39 | 1.51 | 2.06 | 1.32 |
| 19 | 0.98 | Br 78% | 1.16 | 2.59 | 2.28 | 2.01 |
| 20 | 1.00 | Br 62% | −0.02 | 0.88 | 1.68 | 0.85 |
| 21 | 1.06 | Br 66% | 1.12 | 1.33 | 1.71 | 1.39 |
| 22 | 1.08 | Br 67% | 1.04 | 1.72 | 3.40 | 2.05 |
| 23 | 1.08 | Br 71% | 0.79 | 0.94 | 1.34 | 1.02 |
| 24 | 1.11 | Br 72% | 0.97 | 1.86 | 1.07 | 1.30 |
| 25 | 1.16 | Br 81% | 1.26 | 1.64 | 2.03 | 1.65 |
| 26 | 1.16 | Br 66% | 1.26 | 1.64 | 2.03 | 1.65 |
| 27 | 1.19 | Br 69% | 1.73 | 1.89 | 2.44 | 2.02 |
| 28 | 1.23 | Br 58% | 0.50 | 0.68 | 1.13 | 0.77 |
| 29 | 1.24 | Br 56% | 3.90 | 3.18 | 4.86 | 3.98 |
| 30 | 1.29 | Br 60% | 0.45 | 0.43 | 1.09 | 0.66 |
| 31 | 1.31 | Br 62% | 1.36 | 0.79 | 1.34 | 1.16 |
| 32 | 1.32 | Br 63% | 1.36 | 0.79 | 1.34 | 1.16 |
| 33 | 1.35 | Br 77% | 0.96 | 0.77 | 1.18 | 0.97 |
| 34 | 1.36 | Br 81% | 0.80 | 0.85 | 0.86 | 0.84 |
| 35 | 1.37 | Br 66% | 0.36 | 0.64 | 1.16 | 0.72 |
| 36 | 1.41 | Br 81% | 1.03 | 0.40 | 1.10 | 0.84 |
| 37 | 1.42 | Br 78% | 0.94 | 0.76 | 1.29 | 0.99 |
| 38 | 1.43 | Br 69% | 0.94 | 0.76 | 1.29 | 0.99 |
| 39 | 1.44 | Br 70% | 0.65 | 0.09 | 1.38 | 0.71 |
| 40 | 1.47 | Br 75% | 1.00 | 0.94 | 1.60 | 1.18 |
| 41 | 1.49 | Br 73% | 1.28 | 1.12 | 1.54 | 1.32 |
| 42 | 1.50 | Br 77% | 0.98 | 0.98 | 1.12 | 1.02 |
| 43 | 1.52 | Br 71% | 0.80 | 0.46 | 0.76 | 0.67 |
| 44 | 1.52 | Br 77% | 1.27 | 1.23 | 1.64 | 1.38 |
| 45 | 1.56 | Br 79% | 1.34 | 0.73 | 1.11 | 1.06 |
| 46 | 1.57 | Br 63% | 0.32 | 0.36 | 0.71 | 0.46 |
| 47 | 1.58 | Br 70% | 1.04 | 0.73 | 1.01 | 0.93 |
| 48 | 1.61 | Br 81% | 1.07 | 1.33 | 1.49 | 1.29 |
| 49 | 1.62 | Br 76% | 2.46 | 2.09 | 2.41 | 2.32 |
| 50 | 1.64 | Br 84% | 1.50 | 1.03 | 1.35 | 1.29 |
| 51 | 1.65 | Br 72% | 0.88 | 0.81 | 1.22 | 0.97 |
| 52 | 1.67 | Br 76% | 0.61 | 1.13 | 0.98 | 0.91 |
| 53 | 1.69 | Br 84% | 1.70 | 1.91 | 2.51 | 2.04 |
| 54 | 1.72 | Br 81% | 0.90 | 0.59 | 1.05 | 0.85 |
| 55 | 1.74 | Br 87% | 1.86 | 2.23 | 2.30 | 2.13 |
| 56 | 1.75 | Br 84% | 1.36 | 1.20 | 1.65 | 1.40 |
| 57 | 1.78 | Br 86% | 1.07 | 1.33 | 1.66 | 1.36 |
| 58 | 1.79 | Br 87% | 1.02 | 1.01 | 1.37 | 1.14 |
| 59 | 1.85 | Br 86% | 2.21 | 2.06 | 2.76 | 2.35 |
| 60 | 1.88 | Br 86% | 0.89 | 0.94 | 0.97 | 0.93 |
| 61 | 1.89 | Br 85% | 1.36 | 1.12 | 1.31 | 1.26 |
| 62 | 1.95 | Br 82% | 0.73 | 0.43 | 0.70 | 0.62 |
| 63 | 1.98 | Br 86% | 1.61 | 1.13 | 0.92 | 1.22 |
| 64 | 2.00 | Br 82% | 0.40 | 0.40 | 0.98 | 0.59 |
| 65 | 2.05 | Br 85% | 0.54 | 0.85 | 0.56 | 0.65 |
| 66 | 2.09 | Br 80% | 0.36 | 0.35 | 0.65 | 0.46 |
| 67 | 2.12 | Br 86% | 0.94 | 0.57 | 0.17 | 0.56 |
| 68 | 2.14 | Br 82% | 0.79 | 0.59 | 0.84 | 0.74 |
| 69 | 2.21 | Br 86% | 0.27 | 0.41 | 0.57 | 0.41 |
| 70 | 2.22 | Br 85% | 0.55 | 0.73 | 1.04 | 0.77 |
| 71 | 2.25 | Br 85% | 0.34 | −0.01 | −0.02 | 0.11 |
| 72 | 2.26 | Br 86% | 0.39 | 0.46 | 0.95 | 0.60 |
| 73 | 2.27 | Br 84% | 0.85 | 0.83 | 0.76 | 0.81 |
| 74 | 2.34 | Br 85% | 0.65 | 0.94 | 1.06 | 0.88 |
| 75 | 2.38 | Br 81% | 0.32 | 0.82 | 0.56 | 0.57 |
| 76 | 2.42 | Br 80% | 0.54 | 0.82 | 0.71 | 0.69 |
| 77 | 2.46 | Br 78% | 1.02 | 1.16 | 0.98 | 1.05 |
| 78 | 2.47 | Br 53% | 0.48 | 1.19 | −0.33 | 0.44 |
| 79 | 2.48 | Br 73% | 0.61 | 0.55 | 0.84 | 0.67 |
| 80 | 2.56 | Br 73% | 0.29 | 0.42 | 0.38 | 0.36 |
| 81 | 2.65 | Br 77% | 1.46 | 0.64 | 1.26 | 1.12 |
| 82 | 2.67 | Br 68% | 0.68 | 0.58 | 0.45 | 0.57 |
| 83 | 2.71 | Br 78% | 0.84 | 0.50 | 0.55 | 0.63 |
| 84 | 2.73 | Br 79% | 0.47 | 0.49 | 0.38 | 0.45 |
| 85 | 2.76 | Br 82% | 1.07 | 0.51 | 0.95 | 0.84 |
| 86 | 2.77 | Br 78% | 0.74 | 0.67 | 0.53 | 0.65 |
| 87 | 2.87 | Br 79% | 0.65 | 0.49 | 0.57 | 0.57 |
| 88 | 2.88 | Br 73% | 0.44 | 0.35 | 0.40 | 0.40 |
| 89 | 2.91 | Br 74% | 0.22 | 0.40 | 0.33 | 0.31 |
| 90 | 2.99 | Br 75% | 0.30 | 0.38 | 0.22 | 0.30 |
| 91 | 3.02 | Br 75% | 0.28 | 0.41 | 0.30 | 0.33 |
| 92 | 3.03 | Br 71% | 0.39 | 0.21 | 0.31 | 0.30 |
| 93 | 3.07 | Br 75% | 0.27 | 0.32 | 0.64 | 0.41 |
| 94 | 3.10 | Br 80% | 0.31 | 0.33 | 1.04 | 0.56 |
| 95 | 3.23 | Br 73% | 0.88 | 0.07 | 0.44 | 0.46 |
| 96 | 3.38 | Br 50% | 0.93 | 0.18 | 0.93 | 0.68 |
| 97 | 3.48 | Br 50% | 1.18 | 0.74 | 0.55 | 0.82 |
| 98 | 3.54 | Br 90% | 0.71 | 0.19 | 0.65 | 0.52 |
| 99 | 3.79 | Br 97% | 0.47 | 0.47 | 0.37 | 0.43 |
| 100 | 3.79 | Br 97% | 0.46 | 0.53 | 0.42 | 0.47 |
| 101 | 3.81 | Br 97% | 0.34 | 0.41 | 0.44 | 0.40 |
| 102 | 3.83 | Br 98% | 0.42 | 0.40 | 0.50 | 0.44 |
| 103 | 3.86 | Br 96% | 0.44 | 0.31 | 0.22 | 0.32 |
| 104 | 3.87 | Br 95% | 0.31 | 0.39 | 0.31 | 0.34 |
| 105 | 3.88 | Br 94% | 0.42 | 0.45 | 0.37 | 0.41 |
| 106 | 3.89 | Br 96% | 0.36 | 0.36 | 0.32 | 0.35 |
| 107 | 3.91 | Br 98% | 0.38 | 0.53 | 0.28 | 0.40 |
| 108 | 3.93 | Br 96% | 0.27 | 0.41 | 0.41 | 0.36 |
| 109 | 3.95 | Br 97% | 0.32 | 0.49 | 0.36 | 0.39 |
| 110 | 3.97 | Br 96% | 0.41 | 0.44 | 0.40 | 0.42 |
| 111 | 3.99 | Br 96% | 0.33 | 0.54 | 0.46 | 0.44 |
| 112 | 4.05 | Br 96% | 0.39 | 0.56 | 0.50 | 0.48 |
| 113 | 4.06 | Br 96% | 0.48 | 0.50 | 0.52 | 0.50 |
| 114 | 4.07 | Br 77% | 0.54 | 0.58 | 0.67 | 0.60 |
| 115 | 4.08 | Br 79% | 0.46 | 0.58 | 0.79 | 0.61 |
| 116 | 4.13 | Br 96% | 0.41 | 0.46 | 0.39 | 0.42 |
| 117 | 4.13 | Br 96% | 0.41 | 0.46 | 0.39 | 0.42 |
| 118 | 4.15 | Br 95% | 0.43 | 0.51 | 0.43 | 0.46 |
| 119 | 4.17 | Br 88% | 0.36 | 0.59 | 0.60 | 0.52 |
| 120 | 4.19 | Br 93% | 0.53 | 0.54 | 0.81 | 0.62 |
| 121 | 4.22 | Br 65% | 0.90 | 0.69 | 1.20 | 0.93 |
| 122 | 4.23 | Br 80% | 0.68 | 0.58 | 0.74 | 0.66 |
| 123 | 4.30 | Br 86% | 0.48 | 0.53 | 0.71 | 0.57 |
| 124 | 4.30 | Br 87% | 0.48 | 0.53 | 0.71 | 0.57 |
| 125 | 4.33 | Br 86% | 0.51 | 0.52 | 0.36 | 0.46 |
| 126 | 4.56 | K 59% | 0.69 | 0.99 | 1.05 | 0.91 |
| 127 | 4.66 | Br 96% | 0.21 | 0.46 | 0.13 | 0.27 |
| 128 | 4.69 | Br 88% | 0.39 | 0.42 | 0.45 | 0.42 |
| 129 | 4.71 | Br 89% | 0.45 | 0.46 | 0.52 | 0.48 |
| 130 | 4.75 | Br 89% | 0.48 | 0.40 | 0.46 | 0.45 |
| 131 | 4.78 | Br 93% | 0.40 | 0.35 | 0.34 | 0.36 |
| 132 | 4.78 | Br 92% | 0.35 | 0.38 | 0.44 | 0.39 |
| 133 | 4.79 | Br 92% | 0.38 | 0.40 | 0.46 | 0.41 |
| 134 | 4.80 | Br 95% | 0.34 | 0.36 | 0.32 | 0.34 |
| 135 | 4.83 | Br 88% | 0.40 | 0.50 | 0.48 | 0.46 |
| 136 | 4.85 | Br 92% | 0.38 | 0.47 | 0.39 | 0.41 |
| 137 | 4.87 | Br 90% | 0.24 | 0.37 | 0.48 | 0.36 |
| 138 | 4.89 | Br 93% | 0.31 | 0.29 | 0.29 | 0.30 |
| 139 | 5.00 | Br 51% | 0.71 | 0.64 | 0.62 | 0.66 |
| 140 | 5.01 | Br 45% | 0.95 | 0.82 | 0.80 | 0.86 |
| 141 | 5.07 | Br 57% | 0.65 | 0.61 | 0.71 | 0.66 |
| 142 | 5.09 | Br 47% | 1.26 | 1.05 | 1.15 | 1.15 |
| 143 | 5.12 | Br 54% | 1.00 | 0.72 | 0.72 | 0.81 |
| 144 | 5.24 | Y 50% | 0.18 | 0.26 | 0.55 | 0.33 |
| 145 | 5.28 | Y 50% | 0.29 | 0.59 | 0.39 | 0.42 |
| 146 | 5.37 | Y 52% | 0.52 | 0.52 | 0.52 | 0.52 |
| 147 | 5.45 | Y 49% | 0.35 | 0.40 | 0.54 | 0.43 |
| 148 | 5.50 | Y 56% | 0.29 | 0.23 | 0.40 | 0.31 |
| 149 | 5.53 | Y 53% | 0.18 | 0.30 | 0.31 | 0.26 |
| 150 | 5.59 | Y 54% | 0.56 | 0.59 | 0.47 | 0.54 |
| 151 | 5.65 | Y 53% | 0.37 | 0.37 | 0.21 | 0.31 |
| 152 | 5.70 | Y 54% | 0.38 | 0.51 | 0.54 | 0.48 |
| 153 | 5.72 | Y 55% | 0.41 | 0.40 | 0.54 | 0.45 |
| 154 | 5.80 | Br 57% | 0.45 | 0.37 | 0.37 | 0.40 |
| 155 | 5.83 | Y 52% | 0.35 | 0.32 | 0.41 | 0.36 |
| 156 | 5.91 | Br 67% | 0.44 | 0.25 | 0.26 | 0.32 |
| 157 | 5.95 | Y 57% | 0.34 | 0.34 | 0.25 | 0.31 |
| 158 | 6.05 | Br 50% | 0.20 | 0.26 | 0.23 | 0.23 |
| 159 | 6.11 | Br 58% | 0.22 | 0.30 | 0.39 | 0.30 |
| 160 | 6.24 | Br 54% | 0.10 | 0.29 | 0.43 | 0.27 |
| 161 | 6.26 | Br 52% | 0.23 | 0.31 | 0.49 | 0.35 |
| 162 | 6.38 | Y 63% | 0.32 | 0.32 | 0.50 | 0.38 |
| 163 | 6.42 | Y 64% | 0.15 | 0.21 | 0.35 | 0.24 |
| 164 | 6.44 | Y 65% | 0.22 | 0.22 | 0.26 | 0.23 |
| 165 | 6.47 | Y 68% | 0.25 | 0.34 | 0.23 | 0.27 |
| 166 | 6.53 | Y 67% | 0.32 | 0.33 | 0.33 | 0.33 |
| 167 | 6.54 | Y 66% | 0.12 | 0.35 | 0.36 | 0.28 |
| 168 | 6.57 | Y 65% | 0.23 | 0.39 | 0.31 | 0.31 |
| 169 | 6.64 | Y 64% | 0.34 | 0.38 | 0.38 | 0.37 |
| 170 | 6.68 | Y 67% | 0.24 | 0.27 | 0.36 | 0.29 |
| 171 | 6.72 | Y 64% | 0.22 | 0.33 | 0.45 | 0.34 |
| 172 | 6.76 | Y 67% | 0.22 | 0.31 | 0.55 | 0.36 |
| 173 | 6.85 | Y 69% | 0.35 | 0.32 | 0.45 | 0.37 |
| 174 | 6.86 | Y 69% | 0.33 | 0.29 | 0.47 | 0.36 |
| 175 | 6.95 | Y 66% | 0.34 | 0.34 | 0.41 | 0.36 |
| 176 | 6.99 | Y 67% | 0.25 | 0.31 | 0.38 | 0.32 |
| 177 | 7.31 | Y 61% | 0.25 | 0.16 | 0.28 | 0.23 |
| 178 | 7.36 | Y 58% | 0.34 | 0.33 | 0.27 | 0.31 |
| 179 | 7.38 | Br 55% | 0.62 | 0.10 | 0.14 | 0.29 |
| 180 | 7.56 | Br 59% | 0.03 | 0.17 | 0.45 | 0.22 |

Over the whole mesh, with the branches numbered by frequency at each wave vector:

| Branch | Range (THz) | Mean γ | Its standard deviation | Heat capacity at 300 K (k) | Mostly |
| --- | --- | --- | --- | --- | --- |
| 1 | 0.11i to 0.45 | 2.31 | 3.63 | 0.958 | Br 66% |
| 2 | 0.10 to 0.50 | 1.51 | 1.71 | 0.993 | Br 65% |
| 3 | 0.20 to 0.53 | 1.10 | 2.14 | 1.000 | Br 63% |
| 4 | 0.40 to 0.57 | 1.06 | 1.72 | 0.999 | Br 62% |
| 5 | 0.47 to 0.62 | 1.40 | 1.28 | 0.999 | Br 61% |
| 6 | 0.55 to 0.64 | 1.77 | 0.83 | 0.999 | Br 63% |
| 7 | 0.57 to 0.68 | 2.20 | 0.71 | 0.999 | Br 63% |
| 8 | 0.62 to 0.71 | 2.08 | 0.63 | 0.999 | Br 63% |
| 9 | 0.66 to 0.74 | 2.00 | 0.58 | 0.999 | Br 61% |
| 10 | 0.69 to 0.77 | 2.13 | 0.68 | 0.999 | Br 61% |
| 11 | 0.71 to 0.79 | 2.01 | 0.54 | 0.999 | Br 61% |
| 12 | 0.74 to 0.82 | 1.92 | 0.48 | 0.999 | Br 61% |
| 13 | 0.76 to 0.83 | 1.91 | 0.49 | 0.999 | Br 62% |
| 14 | 0.79 to 0.87 | 1.86 | 0.48 | 0.999 | Br 61% |
| 15 | 0.83 to 0.89 | 1.74 | 0.58 | 0.998 | Br 62% |
| 16 | 0.86 to 0.93 | 1.85 | 0.47 | 0.998 | Br 63% |
| 17 | 0.89 to 0.96 | 1.85 | 0.40 | 0.998 | Br 64% |
| 18 | 0.91 to 0.98 | 1.74 | 0.50 | 0.998 | Br 64% |
| 19 | 0.93 to 1.01 | 1.61 | 0.39 | 0.998 | Br 66% |
| 20 | 0.96 to 1.04 | 1.49 | 0.35 | 0.998 | Br 67% |
| 21 | 0.98 to 1.06 | 1.51 | 0.35 | 0.998 | Br 67% |
| 22 | 1.01 to 1.08 | 1.52 | 0.35 | 0.998 | Br 67% |
| 23 | 1.04 to 1.09 | 1.41 | 0.30 | 0.998 | Br 67% |
| 24 | 1.06 to 1.14 | 1.36 | 0.31 | 0.997 | Br 68% |
| 25 | 1.09 to 1.16 | 1.31 | 0.34 | 0.997 | Br 66% |
| 26 | 1.11 to 1.18 | 1.40 | 0.33 | 0.997 | Br 66% |
| 27 | 1.14 to 1.21 | 1.50 | 0.41 | 0.997 | Br 66% |
| 28 | 1.16 to 1.23 | 1.43 | 0.57 | 0.997 | Br 66% |
| 29 | 1.19 to 1.26 | 1.33 | 0.59 | 0.997 | Br 69% |
| 30 | 1.23 to 1.29 | 1.09 | 0.58 | 0.997 | Br 69% |
| 31 | 1.26 to 1.32 | 1.13 | 0.54 | 0.996 | Br 69% |
| 32 | 1.28 to 1.33 | 0.98 | 0.35 | 0.996 | Br 70% |
| 33 | 1.30 to 1.35 | 1.08 | 0.42 | 0.996 | Br 72% |
| 34 | 1.32 to 1.37 | 1.14 | 0.35 | 0.996 | Br 72% |
| 35 | 1.34 to 1.39 | 1.17 | 0.41 | 0.996 | Br 72% |
| 36 | 1.35 to 1.40 | 1.04 | 0.33 | 0.996 | Br 72% |
| 37 | 1.38 to 1.42 | 1.09 | 0.23 | 0.996 | Br 74% |
| 38 | 1.40 to 1.43 | 1.05 | 0.26 | 0.996 | Br 75% |
| 39 | 1.41 to 1.45 | 1.15 | 0.33 | 0.996 | Br 74% |
| 40 | 1.43 to 1.48 | 1.10 | 0.40 | 0.996 | Br 73% |
| 41 | 1.45 to 1.50 | 1.07 | 0.33 | 0.995 | Br 74% |
| 42 | 1.47 to 1.52 | 1.10 | 0.24 | 0.995 | Br 76% |
| 43 | 1.48 to 1.53 | 1.03 | 0.25 | 0.995 | Br 78% |
| 44 | 1.50 to 1.54 | 0.99 | 0.24 | 0.995 | Br 77% |
| 45 | 1.52 to 1.57 | 1.13 | 0.30 | 0.995 | Br 75% |
| 46 | 1.55 to 1.59 | 1.09 | 0.27 | 0.995 | Br 73% |
| 47 | 1.57 to 1.61 | 1.27 | 0.39 | 0.995 | Br 74% |
| 48 | 1.58 to 1.63 | 1.31 | 0.32 | 0.995 | Br 77% |
| 49 | 1.60 to 1.65 | 1.28 | 0.32 | 0.994 | Br 78% |
| 50 | 1.62 to 1.68 | 1.21 | 0.29 | 0.994 | Br 77% |
| 51 | 1.64 to 1.70 | 1.14 | 0.28 | 0.994 | Br 77% |
| 52 | 1.65 to 1.72 | 1.42 | 0.56 | 0.994 | Br 79% |
| 53 | 1.68 to 1.74 | 1.51 | 0.42 | 0.994 | Br 82% |
| 54 | 1.70 to 1.77 | 1.46 | 0.44 | 0.994 | Br 81% |
| 55 | 1.73 to 1.79 | 1.48 | 0.58 | 0.993 | Br 82% |
| 56 | 1.75 to 1.81 | 1.37 | 0.40 | 0.993 | Br 83% |
| 57 | 1.77 to 1.85 | 1.47 | 0.43 | 0.993 | Br 83% |
| 58 | 1.79 to 1.87 | 1.54 | 0.60 | 0.993 | Br 85% |
| 59 | 1.83 to 1.89 | 1.19 | 0.30 | 0.993 | Br 84% |
| 60 | 1.86 to 1.91 | 1.20 | 0.25 | 0.992 | Br 84% |
| 61 | 1.90 to 1.94 | 1.07 | 0.24 | 0.992 | Br 84% |
| 62 | 1.93 to 1.97 | 1.04 | 0.23 | 0.992 | Br 83% |
| 63 | 1.95 to 1.99 | 0.89 | 0.24 | 0.992 | Br 84% |
| 64 | 1.98 to 2.03 | 0.82 | 0.18 | 0.992 | Br 84% |
| 65 | 2.00 to 2.05 | 0.74 | 0.15 | 0.991 | Br 84% |
| 66 | 2.05 to 2.11 | 0.69 | 0.13 | 0.991 | Br 84% |
| 67 | 2.07 to 2.15 | 0.49 | 0.12 | 0.990 | Br 84% |
| 68 | 2.11 to 2.19 | 0.52 | 0.12 | 0.990 | Br 84% |
| 69 | 2.14 to 2.21 | 0.46 | 0.15 | 0.990 | Br 85% |
| 70 | 2.16 to 2.23 | 0.60 | 0.16 | 0.990 | Br 85% |
| 71 | 2.22 to 2.26 | 0.50 | 0.18 | 0.989 | Br 85% |
| 72 | 2.25 to 2.28 | 0.62 | 0.16 | 0.989 | Br 84% |
| 73 | 2.27 to 2.33 | 0.67 | 0.15 | 0.989 | Br 83% |
| 74 | 2.31 to 2.37 | 0.65 | 0.17 | 0.988 | Br 82% |
| 75 | 2.35 to 2.39 | 0.54 | 0.13 | 0.988 | Br 81% |
| 76 | 2.38 to 2.45 | 0.72 | 0.13 | 0.988 | Br 79% |
| 77 | 2.41 to 2.47 | 0.62 | 0.10 | 0.987 | Br 71% |
| 78 | 2.46 to 2.50 | 0.58 | 0.09 | 0.987 | Br 64% |
| 79 | 2.49 to 2.54 | 0.84 | 0.13 | 0.987 | Br 75% |
| 80 | 2.52 to 2.58 | 0.61 | 0.15 | 0.986 | Br 74% |
| 81 | 2.58 to 2.65 | 0.81 | 0.19 | 0.986 | Br 75% |
| 82 | 2.62 to 2.68 | 0.74 | 0.18 | 0.985 | Br 76% |
| 83 | 2.66 to 2.72 | 0.69 | 0.10 | 0.985 | Br 76% |
| 84 | 2.69 to 2.76 | 0.62 | 0.11 | 0.984 | Br 80% |
| 85 | 2.73 to 2.80 | 0.64 | 0.13 | 0.984 | Br 77% |
| 86 | 2.78 to 2.86 | 0.55 | 0.13 | 0.983 | Br 75% |
| 87 | 2.83 to 2.88 | 0.55 | 0.10 | 0.983 | Br 77% |
| 88 | 2.86 to 2.92 | 0.36 | 0.06 | 0.982 | Br 73% |
| 89 | 2.89 to 2.96 | 0.33 | 0.06 | 0.982 | Br 72% |
| 90 | 2.94 to 2.99 | 0.32 | 0.04 | 0.981 | Br 73% |
| 91 | 2.97 to 3.04 | 0.32 | 0.04 | 0.981 | Br 73% |
| 92 | 3.00 to 3.06 | 0.33 | 0.04 | 0.981 | Br 74% |
| 93 | 3.03 to 3.10 | 0.38 | 0.04 | 0.980 | Br 76% |
| 94 | 3.10 to 3.13 | 0.62 | 0.06 | 0.980 | Br 80% |
| 95 | 3.23 to 3.27 | 0.44 | 0.02 | 0.978 | Br 74% |
| 96 | 3.30 to 3.38 | 1.01 | 0.08 | 0.977 | Br 52% |
| 97 | 3.45 to 3.48 | 0.61 | 0.08 | 0.975 | Br 58% |
| 98 | 3.52 to 3.55 | 0.45 | 0.03 | 0.974 | Br 86% |
| 99 | 3.77 to 3.79 | 0.47 | 0.03 | 0.970 | Br 97% |
| 100 | 3.79 to 3.81 | 0.39 | 0.04 | 0.970 | Br 97% |
| 101 | 3.80 to 3.83 | 0.41 | 0.05 | 0.970 | Br 97% |
| 102 | 3.82 to 3.84 | 0.39 | 0.04 | 0.969 | Br 97% |
| 103 | 3.84 to 3.86 | 0.36 | 0.04 | 0.969 | Br 97% |
| 104 | 3.85 to 3.87 | 0.34 | 0.04 | 0.969 | Br 96% |
| 105 | 3.87 to 3.89 | 0.30 | 0.03 | 0.969 | Br 96% |
| 106 | 3.89 to 3.91 | 0.39 | 0.03 | 0.968 | Br 96% |
| 107 | 3.91 to 3.94 | 0.39 | 0.03 | 0.968 | Br 97% |
| 108 | 3.92 to 3.96 | 0.40 | 0.03 | 0.968 | Br 97% |
| 109 | 3.95 to 3.98 | 0.42 | 0.03 | 0.967 | Br 96% |
| 110 | 3.97 to 4.01 | 0.45 | 0.04 | 0.967 | Br 96% |
| 111 | 3.99 to 4.03 | 0.49 | 0.03 | 0.966 | Br 94% |
| 112 | 4.01 to 4.05 | 0.51 | 0.03 | 0.966 | Br 93% |
| 113 | 4.04 to 4.07 | 0.48 | 0.05 | 0.966 | Br 94% |
| 114 | 4.05 to 4.09 | 0.49 | 0.05 | 0.965 | Br 90% |
| 115 | 4.07 to 4.10 | 0.52 | 0.06 | 0.965 | Br 88% |
| 116 | 4.10 to 4.12 | 0.50 | 0.06 | 0.965 | Br 88% |
| 117 | 4.11 to 4.14 | 0.51 | 0.06 | 0.964 | Br 90% |
| 118 | 4.13 to 4.17 | 0.56 | 0.08 | 0.964 | Br 87% |
| 119 | 4.15 to 4.18 | 0.60 | 0.09 | 0.964 | Br 87% |
| 120 | 4.18 to 4.21 | 0.60 | 0.12 | 0.963 | Br 90% |
| 121 | 4.21 to 4.25 | 0.86 | 0.13 | 0.963 | Br 74% |
| 122 | 4.23 to 4.28 | 0.56 | 0.07 | 0.962 | Br 85% |
| 123 | 4.25 to 4.30 | 0.57 | 0.05 | 0.962 | Br 85% |
| 124 | 4.28 to 4.32 | 0.53 | 0.07 | 0.961 | Br 83% |
| 125 | 4.32 to 4.36 | 0.53 | 0.04 | 0.961 | Br 87% |
| 126 | 4.56 to 4.58 | 0.90 | 0.01 | 0.957 | K 58% |
| 127 | 4.63 to 4.66 | 0.25 | 0.01 | 0.955 | Br 96% |
| 128 | 4.68 to 4.70 | 0.36 | 0.03 | 0.954 | Br 89% |
| 129 | 4.71 to 4.74 | 0.49 | 0.03 | 0.954 | Br 89% |
| 130 | 4.74 to 4.76 | 0.45 | 0.02 | 0.953 | Br 90% |
| 131 | 4.75 to 4.78 | 0.40 | 0.03 | 0.953 | Br 93% |
| 132 | 4.77 to 4.78 | 0.40 | 0.03 | 0.953 | Br 94% |
| 133 | 4.78 to 4.80 | 0.38 | 0.03 | 0.952 | Br 92% |
| 134 | 4.79 to 4.81 | 0.39 | 0.03 | 0.952 | Br 93% |
| 135 | 4.81 to 4.84 | 0.46 | 0.03 | 0.952 | Br 89% |
| 136 | 4.82 to 4.85 | 0.42 | 0.03 | 0.952 | Br 90% |
| 137 | 4.86 to 4.88 | 0.36 | 0.01 | 0.951 | Br 92% |
| 138 | 4.89 to 4.91 | 0.31 | 0.02 | 0.950 | Br 94% |
| 139 | 4.96 to 5.02 | 0.60 | 0.05 | 0.948 | Br 51% |
| 140 | 5.01 to 5.05 | 0.83 | 0.08 | 0.948 | Br 46% |
| 141 | 5.05 to 5.09 | 0.78 | 0.09 | 0.947 | Br 54% |
| 142 | 5.08 to 5.11 | 1.04 | 0.12 | 0.946 | Br 50% |
| 143 | 5.10 to 5.14 | 0.91 | 0.10 | 0.946 | Br 50% |
| 144 | 5.22 to 5.29 | 0.35 | 0.02 | 0.943 | Br 49% |
| 145 | 5.26 to 5.34 | 0.45 | 0.05 | 0.942 | Y 49% |
| 146 | 5.36 to 5.45 | 0.45 | 0.04 | 0.940 | Y 52% |
| 147 | 5.43 to 5.49 | 0.42 | 0.05 | 0.939 | Y 51% |
| 148 | 5.49 to 5.56 | 0.38 | 0.04 | 0.938 | Y 53% |
| 149 | 5.50 to 5.63 | 0.37 | 0.06 | 0.937 | Y 53% |
| 150 | 5.57 to 5.68 | 0.39 | 0.07 | 0.935 | Y 54% |
| 151 | 5.63 to 5.71 | 0.43 | 0.05 | 0.934 | Y 54% |
| 152 | 5.68 to 5.78 | 0.42 | 0.04 | 0.933 | Y 54% |
| 153 | 5.72 to 5.82 | 0.40 | 0.05 | 0.932 | Y 50% |
| 154 | 5.78 to 5.88 | 0.35 | 0.06 | 0.931 | Br 52% |
| 155 | 5.83 to 5.92 | 0.33 | 0.04 | 0.929 | Br 51% |
| 156 | 5.86 to 5.99 | 0.31 | 0.03 | 0.928 | Br 56% |
| 157 | 5.94 to 6.04 | 0.24 | 0.05 | 0.927 | Br 51% |
| 158 | 6.02 to 6.14 | 0.29 | 0.06 | 0.925 | Y 53% |
| 159 | 6.08 to 6.20 | 0.29 | 0.06 | 0.923 | Br 53% |
| 160 | 6.16 to 6.29 | 0.30 | 0.04 | 0.922 | Br 54% |
| 161 | 6.24 to 6.36 | 0.32 | 0.04 | 0.920 | Y 51% |
| 162 | 6.27 to 6.38 | 0.31 | 0.05 | 0.919 | Y 61% |
| 163 | 6.33 to 6.44 | 0.30 | 0.04 | 0.917 | Y 63% |
| 164 | 6.38 to 6.49 | 0.30 | 0.04 | 0.916 | Y 65% |
| 165 | 6.42 to 6.53 | 0.29 | 0.03 | 0.915 | Y 66% |
| 166 | 6.47 to 6.59 | 0.29 | 0.03 | 0.914 | Y 66% |
| 167 | 6.50 to 6.62 | 0.31 | 0.03 | 0.913 | Y 66% |
| 168 | 6.53 to 6.66 | 0.32 | 0.03 | 0.912 | Y 66% |
| 169 | 6.62 to 6.70 | 0.33 | 0.03 | 0.911 | Y 67% |
| 170 | 6.67 to 6.75 | 0.34 | 0.03 | 0.909 | Y 67% |
| 171 | 6.71 to 6.82 | 0.34 | 0.03 | 0.908 | Y 67% |
| 172 | 6.77 to 6.86 | 0.34 | 0.03 | 0.906 | Y 67% |
| 173 | 6.82 to 6.93 | 0.30 | 0.04 | 0.905 | Y 68% |
| 174 | 6.86 to 7.01 | 0.30 | 0.04 | 0.903 | Y 67% |
| 175 | 6.91 to 7.11 | 0.28 | 0.05 | 0.902 | Y 66% |
| 176 | 7.00 to 7.31 | 0.29 | 0.05 | 0.898 | Y 62% |
| 177 | 7.25 to 7.35 | 0.23 | 0.02 | 0.894 | Y 46% |
| 178 | 7.35 to 7.47 | 0.28 | 0.02 | 0.891 | Br 47% |
| 179 | 7.39 to 7.59 | 0.24 | 0.05 | 0.888 | Br 49% |
| 180 | 7.57 to 7.83 | 0.29 | 0.06 | 0.884 | Br 48% |

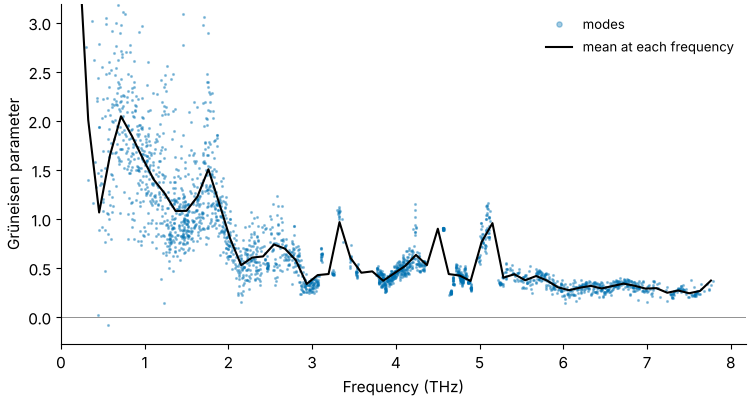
The volume Grüneisen parameters of 2,500 modes of F2-6 picked at random from the mesh, of which 18 lie outside the plot. A positive one softens as the crystal swells. Modes with a negative one hold 0.5% of the heat capacity at 300 K.

#### Expansion to first order

Warming at a fixed cell builds up a thermal pressure, positive in compression, whose slope with temperature is Σ c·γᵢ/V over the modes, where c is a mode's heat capacity. Letting the cell yield turns that into α = S·Σ c·γ/V. At 300 K, Cv = 2.9063 k per atom and V = 33.549 Å³ per atom, so Cv/V = 1.1960 MPa/K.

| Direction | γ, weighted by heat capacity | Thermal pressure's slope (MPa/K) | α (10⁻⁶/K) |
| --- | --- | --- | --- |
| xx | 0.720 | 0.861 | 23.12 |
| yy | 0.663 | 0.793 | 12.35 |
| zz | 1.049 | 1.255 | 56.66 |
| yz | 0.079 | 0.095 | −18.46 |
| xz | −0.080 | −0.096 | −13.35 |
| xy | −0.026 | −0.031 | −24.72 |

The first three add up to a volume coefficient of 92.1×10⁻⁶/K, and the shears are engineering strains. The tensor's principal values are 1.9, 31.2, 59.0×10⁻⁶/K. Zero-point motion alone swells the static cell by 0.48% in volume. The heat capacity at constant pressure adds T·V·α·C·α, which is 0.0737 k per atom at 300 K.

| T (K) | γ = αBV/Cv | α along a (10⁻⁶/K) | along b | along c | α volume | Volume over the static one (%) | Cp (J/(K mol of atoms)) |
| --- | --- | --- | --- | --- | --- | --- | --- |
| 30 | 1.331 | 12.22 | −4.05 | 33.63 | 50.79 | 0.556 | 7.986 |
| 40 | 1.189 | 14.56 | −1.95 | 38.04 | 60.23 | 0.612 | 10.606 |
| 50 | 1.090 | 16.33 | −0.27 | 41.07 | 66.96 | 0.675 | 12.874 |
| 75 | 0.950 | 19.17 | 2.60 | 45.71 | 77.45 | 0.857 | 17.119 |
| 100 | 0.885 | 20.70 | 4.24 | 48.20 | 83.07 | 1.059 | 19.751 |
| 125 | 0.851 | 21.57 | 5.20 | 49.63 | 86.30 | 1.271 | 21.385 |
| 150 | 0.831 | 22.10 | 5.80 | 50.51 | 88.28 | 1.489 | 22.441 |
| 200 | 0.811 | 22.68 | 6.45 | 51.48 | 90.45 | 1.937 | 23.671 |
| 250 | 0.801 | 22.97 | 6.78 | 51.96 | 91.52 | 2.392 | 24.347 |
| 300 | 0.796 | 23.13 | 6.96 | 52.24 | 92.13 | 2.851 | 24.777 |
| 350 | 0.792 | 23.23 | 7.07 | 52.41 | 92.50 | 3.313 | 25.084 |
| 400 | 0.790 | 23.30 | 7.15 | 52.52 | 92.75 | 3.776 | 25.323 |
| 450 | 0.789 | 23.34 | 7.20 | 52.59 | 92.92 | 4.240 | 25.520 |
| 500 | 0.788 | 23.38 | 7.24 | 52.65 | 93.04 | 4.705 | 25.692 |

Under 30 K the mesh is too coarse for the few modes that count. By 600 K the strain from warming has passed 1.7% in the mean or 3% in one direction, and a theory of first order gives no value.

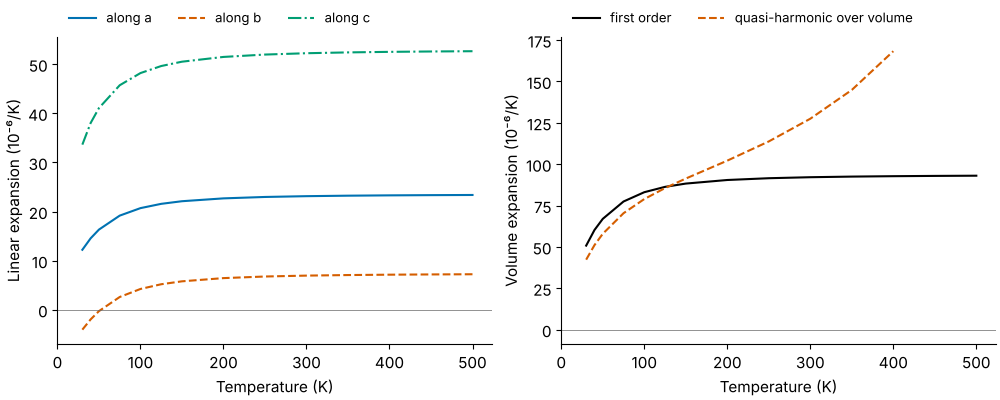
The coefficients of thermal expansion of F2-6, along the conventional cell's axes to first order (left) and of its volume (right). The first-order curves end before the strain from warming passes 1.7% in the mean or 3% in one direction. The quasi-harmonic curve ends where its least free energy leaves the volumes in the fit, or at 1,000 K.

#### The quasi-harmonic approximation over volume

At each of these volumes the cell's shape and the atoms were relaxed in the static potential, and the phonons were calculated again. Energies are in meV per atom, the static one being measured from the static minimum.

| Change (%) | Volume (Å³/atom) | Static energy | Static pressure (GPa) | Lowest mode (THz) | Mean (THz) | Phonons' free energy at 0 K | 300 K | 600 K | 900 K | In the fit |
| --- | --- | --- | --- | --- | --- | --- | --- | --- | --- | --- |
| −3.5 | 32.375 | 1.41 | 0.402 | 0.10i | 3.395 | 21.06 | −63.01 | −235.43 | −448.00 | no |
| −2.0 | 32.878 | 0.45 | 0.216 | 0.11i | 3.366 | 20.88 | −64.08 | −237.52 | −451.10 | yes |
| −1.0 | 33.214 | 0.11 | 0.108 | 0.11i | 3.351 | 20.79 | −64.40 | −238.16 | −452.08 | yes |
| 0.0 | 33.549 | 0.00 | 0.000 | 0.11i | 3.337 | 20.70 | −64.83 | −238.99 | −453.32 | yes |
| 1.0 | 33.885 | 0.10 | −0.097 | 0.11i | 3.319 | 20.59 | −65.57 | −240.46 | −455.52 | yes |
| 2.0 | 34.220 | 0.40 | −0.181 | 0.12i | 3.306 | 20.51 | −66.05 | −241.39 | −456.89 | yes |
| 3.5 | 34.724 | 1.15 | −0.299 | 0.16i | 3.286 | 20.39 | −66.78 | −242.83 | −459.04 | yes |
| 5.0 | 35.227 | 2.25 | −0.395 | 0.20i | 3.267 | 20.27 | −67.68 | −244.60 | −461.68 | yes |
| 7.0 | 35.898 | 3.75 | −0.467 | 0.22i | 3.248 | 20.15 | −68.59 | −246.39 | −464.34 | no |
| 9.5 | 36.737 | 6.47 | −0.568 | 0.26i | 3.229 | 20.03 | −69.38 | −247.92 | −466.60 | no |

Modes that are imaginary or under 0.1 THz are left out of the sums, and take their entropy with them. So the fit uses the longest run of volumes round the static one in which a real lowest mode keeps a third of its frequency, the share that is left out changes by under 0.05%, the cell relaxed, and the results lie on smooth curves.

The static energy is fitted by a third-order Birch–Murnaghan curve, which gives the calculated pressures within 0.01 GPa, and the phonons' free energy by a parabola, which misses it at 300 K by at most 0.132 meV per atom. Their sum F is least at the equilibrium volume. There B = V·∂²F/∂V², α = (∂s/∂V)/B with s the entropy, and Cp = Cv + T·V·B·α².

| T (K) | Volume (Å³/atom) | B (GPa) | α volume (10⁻⁶/K) | The same to first order | Cp (J/(K mol of atoms)) |
| --- | --- | --- | --- | --- | --- |
| 0 | 33.7009 | 9.8 | 0.0 | 0.0 | 0.000 |
| 50 | 33.7555 | 9.5 | 57.9 | 67.0 | 12.885 |
| 75 | 33.8101 | 9.2 | 70.4 | 77.5 | 17.111 |
| 100 | 33.8735 | 9.0 | 78.9 | 83.1 | 19.726 |
| 125 | 33.9434 | 8.7 | 85.6 | 86.3 | 21.348 |
| 150 | 34.0185 | 8.4 | 91.3 | 88.3 | 22.398 |
| 200 | 34.1835 | 7.9 | 102.1 | 90.4 | 23.633 |
| 250 | 34.3684 | 7.3 | 113.8 | 91.5 | 24.345 |
| 300 | 34.5757 | 6.7 | 127.5 | 92.1 | 24.854 |
| 350 | 34.8117 | 6.0 | 144.9 | 92.5 | 25.300 |
| 400 | 35.0841 | 5.3 | 168.3 | 92.8 | 25.775 |

By 450 K the least free energy has left the volumes in the fit, and no value is given.

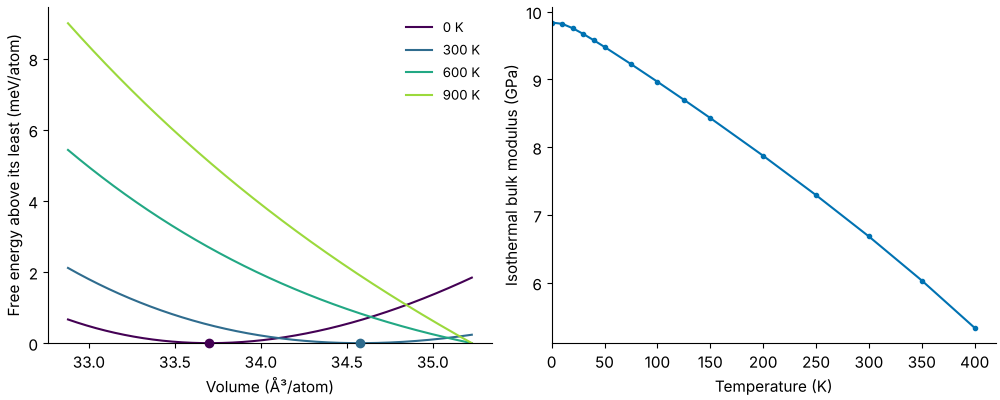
The fitted quasi-harmonic free energy of F2-6 against volume, each curve measured from its own lowest value, with a dot on each minimum that lies inside the range (left). The bulk modulus is the curvature at the minimum (right).

#### Error bars

The first-order calculation was repeated with a supercell of 540 atoms, a mesh of 6×6×4 and strains of ±1.0%. Its lowest mode is 0.40i THz. At 300 K the two runs give the following.

| Run | α along a (10⁻⁶/K) | along b | along c | α volume | γ = αBV/Cv | Static B (GPa) | Cp (J/(K mol of atoms)) | Entropy (J/(K mol of atoms)) |
| --- | --- | --- | --- | --- | --- | --- | --- | --- |
| Main | 23.13 | 6.96 | 52.24 | 92.13 | 0.80 | 10.33 | 24.78 | 46.58 |
| Repeated | 15.90 | 15.37 | 43.89 | 84.47 | 0.72 | 10.21 | 24.62 | 46.41 |

The fit over volume was repeated without an outer volume.

| Fit | B (GPa) | α volume (10⁻⁶/K) |
| --- | --- | --- |
| All volumes | 6.68 | 127.48 |
| Without the smallest | 7.85 | 106.13 |
| Without the largest | 6.31 | 137.03 |

| Value | Source | Arithmetic | Change |
| --- | --- | --- | --- |
| Volume expansion, first order (10⁻⁶/K) | supercell, mesh and strain | 84.47 − 92.13 | −7.66 |
| Volume expansion, first order (10⁻⁶/K) | the two theories | 127.48 − 92.13 | 35.35 |
| Volume expansion, quasi-harmonic over volume (10⁻⁶/K) | the two theories | 92.13 − 127.48 | −35.35 |
| Volume expansion, quasi-harmonic over volume (10⁻⁶/K) | the fit's range | 106.13 − 127.48 | −21.35 |
| Grüneisen parameter, αBV/Cv | supercell, mesh and strain | 0.72 − 0.80 | −0.08 |
| Grüneisen parameter, αBV/Cv | the two theories | 35.35 × 0.0086, which is BV/Cv in 10⁶ K | 0.30 |
| Cp (J/(K mol of atoms)) | supercell, mesh and strain | 24.62 − 24.78 | −0.16 |
| Cp (J/(K mol of atoms)) | the expansion's bar | 2 × 36.17/92.13 × 0.61, which is Cp − Cv | 0.48 |
| Vibrational entropy (J/(K mol of atoms)) | supercell, mesh and strain | 46.41 − 46.58 | −0.17 |
| Static bulk modulus (GPa) | supercell, mesh and strain | 10.21 − 10.33 | −0.12 |
| Bulk modulus, quasi-harmonic over volume (GPa) | the fit's range | 7.85 − 6.68 | 1.17 |

A value's bar is the root of the sum of the squares of its changes, and at least one in the last place that is printed.

### The polymorph's values

| At 300 K | Value | Error bar | The bar covers |
| --- | --- | --- | --- |
| Volume expansion, first order (10⁻⁶/K) | 92.1 | ±36.2 | supercell, mesh and strain; the two theories |
| Volume expansion, quasi-harmonic over volume (10⁻⁶/K) | 127.5 | ±41.3 | the two theories; the fit's range |
| Grüneisen parameter, αBV/Cv | 0.80 | ±0.31 | supercell, mesh and strain; the two theories |
| Cp (J/(K mol of atoms)) | 24.78 | ±0.51 | supercell, mesh and strain; the expansion's bar |
| Vibrational entropy (J/(K mol of atoms)) | 46.58 | ±0.17 | supercell, mesh and strain |
| Static bulk modulus (GPa) | 10.3 | ±0.1 | supercell, mesh and strain |
| Bulk modulus, quasi-harmonic over volume (GPa) | 6.7 | ±1.2 | the fit's range |
| Cp (J/(g K)) | 0.291 | ±0.006 | supercell, mesh and strain; the expansion's bar |
| Debye temperature of the hot limit, from the mean square frequency (K) | 241 | not calculated | nothing |

The linear expansion of F2-6 at 300 K, to first order and in 10⁻⁶/K, is:

| Run | Along a | Along b | Along c | Least principal value | Middle | Greatest |
| --- | --- | --- | --- | --- | --- | --- |
| Main | 23.1 | 7.0 | 52.2 | 1.9 | 31.2 | 59.0 |
| Repeated with other settings | 15.9 | 15.4 | 43.9 | 5.0 | 26.8 | 52.7 |

As a test, six supercells were drawn from the harmonic phonons' own distribution of displacements, with zero-point motion. This is the rms force that the harmonic constants miss in them, as a share of the whole, at the first of 100, 300 and 600 K where it passes 40%. The test's supercell is smaller than the phonons', and has harmonic constants of its own. A large share need not shift an element's mean frequency much.

| T (K) | All atoms of F2-6 | K | Br | Y | Ag | Au |
| --- | --- | --- | --- | --- | --- | --- |
| 300 | 38% | 46% | 38% | 28% | 79% | 40% |
| 600 | 44% | 60% | 43% | 38% | 67% | 61% |

No bar covers anharmonicity beyond the quasi-harmonic level or the functional's error. For these phonons DFT's structure of F2-6 was relaxed afresh in the learned potential, which changed it by 0.1% in volume and up to 0.31 Å in an atom's place. The phonons are those of the result, which can differ from the search's structure too. With the force constants interpolated between the supercell's own wave vectors, F2-6 has imaginary modes down to 0.14i THz, which are left out of any sum that meets them. At q = (−1/18, 1/9, −1/18) in the conventional cell's reciprocal axes, interpolation gives 0.14i THz, and a supercell that holds that wave vector gives 0.10 THz. So that mode is an artefact of the interpolation. In F2-6 44% of the rms force at 600 K isn't harmonic, so its values at that temperature and above are rough. For Ag in F2-6 79% of the rms force isn't harmonic at 300 K, so that element's motion is rough from there. No separate long-range electric term is added to the phonons, so the splitting of longitudinal from transverse optical modes is missing at Γ and rough near it. Values above room temperature assume that the phase survives.

The route over volume fits a parabola to the phonons' free energy and entropy. On the same volumes, other polynomials give:

| T (K) | Fit | Volume expansion (10⁻⁶/K) | Bulk modulus (GPa) |
| --- | --- | --- | --- |
| 300 | Parabola, as above | 127.5 | 6.7 |
| 300 | Cubic | 99.3 | 8.7 |
| 300 | Quartic | 68.8 | 10.6 |

So these quasi-harmonic values hang on the fit's order, which no bar covers. The higher orders also follow the noise more, so they don't replace the parabola's.

## Thermal conductivity of the lattice of polymorph F2-6

The phonons here are calculated in the learned interatomic potential that was used for the structure search.

Phonons carry heat in two ways. Each mode travels as a particle until it is scattered, which gives κ = Σ c·v·v·τ/V from its heat capacity c, group velocity v and lifetime τ. Where branches lie closer together than their widths, heat also passes between them like a wave. That second part, the coherence, comes from the terms of the Green–Kubo formula that join two different branches at one wave vector, each weighted by a Lorentzian of their difference in frequency with the sum of their widths. It is negligible in simple crystals, but its share grows with temperature, and it can dominate in large or soft cells. Both need the modes' widths, and so the cubic part of the energy.

### Polymorph F2-6

The structure (60 atoms in the primitive cell) is at rest in the potential, and its harmonic constants come from a supercell of 1200 atoms.

#### How anharmonic it is

Six supercells were drawn at each temperature from the harmonic phonons' own distribution of displacements, with zero-point motion and without modes under 0.3 THz. The measure is the rms of the force that the harmonic constants miss, over the rms of the whole force. The test's supercell is smaller than the phonons', and has harmonic constants of its own. Perturbation theory is taken here to be rough where that passes 0.4.

| T (K) | All atoms | K | Br | Y | Ag | Au |
| --- | --- | --- | --- | --- | --- | --- |
| 100 | 0.191 | 0.317 | 0.194 | 0.172 | 0.374 | 0.173 |
| 300 | 0.376 | 0.456 | 0.376 | 0.283 | 0.792 | 0.396 |
| 600 | 0.438 | 0.595 | 0.430 | 0.376 | 0.673 | 0.612 |

#### Third-order force constants

Each atom of the primitive cell was moved by ±0.03 Å along each axis, together with each atom within 6.64 Å of it, in a supercell of 120 atoms. That took 76,824 supercells. From the force F on a third atom, Φ = −[F(+,+) − F(+,−) − F(−,+) + F(−,−)]/(4h²), where h is the step. The constants were kept for the 37,182 ordered sets of three atoms, the first in the primitive cell, that all lie within that range of one another. They should not depend on the order of the three, and averaging over the orders changed them by 1.50%. They should also sum to zero over any one atom, since moving the whole crystal costs nothing. The cut-off breaks that rule slightly, and restoring it changed them by 1.36%.

#### Widths

A mode decays into two others, or merges with one, at a rate given by the golden rule, and its width is that rate over 2π. The sum runs over a mesh of 60 wave vectors, of which 31 are distinct, with tetrahedra for the conservation of energy. Natural isotopes add a width that doesn't depend on temperature. Widths here are full widths in THz, and a lifetime is τ = 1/(2π × width). These are the optical modes at Γ. The rule fails for a mode that is wider than its frequency, and overstates the isotopes' width in a flat branch. No separate long-range electric term is added to the phonons, so the splitting of longitudinal from transverse optical modes is missing at Γ and rough near it.

| Mode | THz | Width at 100 K | 300 K | 600 K | From isotopes | Lifetime at 300 K (ps) |
| --- | --- | --- | --- | --- | --- | --- |
| 4 | 0.48 | 0.0229 | 0.0710 | 0.1425 | 0.0000 | 2.24 |
| 5 | 0.55 | 0.0334 | 0.1019 | 0.2041 | 0.0000 | 1.56 |
| 6 | 0.56 | 0.0228 | 0.0698 | 0.1398 | 0.0000 | 2.28 |
| 7 | 0.60 | 0.1008 | 0.3068 | overdamped | 0.0000 | 0.519 |
| 8 | 0.66 | 0.0825 | 0.2504 | 0.5013 | 0.0000 | 0.636 |
| 9 | 0.72 | 0.0210 | 0.0641 | 0.1285 | 0.0000 | 2.48 |
| 10 | 0.74 | 0.0587 | 0.1793 | 0.3593 | 0.0000 | 0.887 |
| 11 | 0.76 | 0.1753 | 0.5309 | overdamped | 0.0001 | 0.300 |
| 12 | 0.79 | 0.0553 | 0.1682 | 0.3369 | 0.0000 | 0.946 |
| 13 | 0.81 | 0.0219 | 0.0682 | 0.1370 | 0.0000 | 2.33 |
| 14 | 0.83 | 0.0297 | 0.0924 | 0.1854 | 0.0000 | 1.72 |
| 15 | 0.83 | 0.0828 | 0.2512 | 0.5030 | 0.0000 | 0.633 |
| 16 | 0.91 | 0.0347 | 0.1066 | 0.2136 | 0.0000 | 1.49 |
| 17 | 0.94 | 0.0904 | 0.2742 | 0.5491 | 0.0001 | 0.580 |
| 18 | 0.98 | 0.0284 | 0.0876 | 0.1758 | 0.0001 | 1.82 |
| 19 | 0.98 | 0.0318 | 0.0980 | 0.1966 | 0.0001 | 1.62 |
| 20 | 1.00 | 0.0341 | 0.1054 | 0.2115 | 0.0001 | 1.51 |
| 21 | 1.06 | 0.0380 | 0.1180 | 0.2369 | 0.0001 | 1.35 |
| 22 | 1.08 | 0.0509 | 0.1553 | 0.3111 | 0.0001 | 1.02 |
| 23 | 1.08 | 0.0475 | 0.1455 | 0.2915 | 0.0001 | 1.09 |
| 24 | 1.11 | 0.0281 | 0.0890 | 0.1789 | 0.0001 | 1.79 |
| 25 | 1.16 | 0.0344 | 0.1054 | 0.2112 | 0.0001 | 1.51 |
| 26 | 1.16 | 0.0415 | 0.1272 | 0.2549 | 0.0001 | 1.25 |
| 27 | 1.19 | 0.0617 | 0.1903 | 0.3817 | 0.0001 | 0.836 |
| 28 | 1.23 | 0.0410 | 0.1270 | 0.2547 | 0.0001 | 1.25 |
| 29 | 1.24 | 0.2089 | 0.6352 | overdamped | 0.0000 | 0.251 |
| 30 | 1.29 | 0.0384 | 0.1178 | 0.2363 | 0.0001 | 1.35 |
| 31 | 1.31 | 0.0668 | 0.2036 | 0.4080 | 0.0001 | 0.781 |
| 32 | 1.32 | 0.0425 | 0.1313 | 0.2633 | 0.0001 | 1.21 |
| 33 | 1.35 | 0.0213 | 0.0669 | 0.1345 | 0.0003 | 2.37 |
| 34 | 1.36 | 0.0215 | 0.0669 | 0.1344 | 0.0005 | 2.36 |
| 35 | 1.37 | 0.0377 | 0.1174 | 0.2356 | 0.0001 | 1.35 |
| 36 | 1.41 | 0.0357 | 0.1100 | 0.2207 | 0.0003 | 1.44 |
| 37 | 1.42 | 0.0260 | 0.0807 | 0.1620 | 0.0005 | 1.96 |
| 38 | 1.43 | 0.0564 | 0.1716 | 0.3437 | 0.0003 | 0.926 |
| 39 | 1.44 | 0.0364 | 0.1121 | 0.2249 | 0.0003 | 1.42 |
| 40 | 1.47 | 0.0512 | 0.1569 | 0.3145 | 0.0003 | 1.01 |
| 41 | 1.49 | 0.0353 | 0.1090 | 0.2188 | 0.0003 | 1.46 |
| 42 | 1.50 | 0.0314 | 0.0970 | 0.1947 | 0.0004 | 1.63 |
| 43 | 1.52 | 0.0541 | 0.1672 | 0.3355 | 0.0003 | 0.950 |
| 44 | 1.52 | 0.0371 | 0.1151 | 0.2311 | 0.0003 | 1.38 |
| 45 | 1.56 | 0.0465 | 0.1440 | 0.2890 | 0.0000 | 1.11 |
| 46 | 1.57 | 0.0477 | 0.1478 | 0.2966 | 0.0004 | 1.07 |
| 47 | 1.58 | 0.0435 | 0.1335 | 0.2676 | 0.0002 | 1.19 |
| 48 | 1.61 | 0.0534 | 0.1635 | 0.3278 | 0.0005 | 0.970 |
| 49 | 1.62 | 0.0706 | 0.2167 | 0.4345 | 0.0004 | 0.733 |
| 50 | 1.64 | 0.0418 | 0.1293 | 0.2595 | 0.0005 | 1.23 |
| 51 | 1.65 | 0.0307 | 0.0953 | 0.1914 | 0.0005 | 1.66 |
| 52 | 1.67 | 0.0242 | 0.0758 | 0.1524 | 0.0003 | 2.09 |
| 53 | 1.69 | 0.0725 | 0.2230 | 0.4471 | 0.0004 | 0.713 |
| 54 | 1.72 | 0.0276 | 0.0863 | 0.1735 | 0.0004 | 1.84 |
| 55 | 1.74 | 0.0766 | 0.2346 | 0.4702 | 0.0005 | 0.677 |
| 56 | 1.75 | 0.0536 | 0.1652 | 0.3314 | 0.0005 | 0.960 |
| 57 | 1.78 | 0.0409 | 0.1273 | 0.2556 | 0.0007 | 1.24 |
| 58 | 1.79 | 0.0562 | 0.1727 | 0.3462 | 0.0006 | 0.919 |
| 59 | 1.85 | 0.0950 | 0.2899 | 0.5809 | 0.0003 | 0.548 |
| 60 | 1.88 | 0.0402 | 0.1232 | 0.2469 | 0.0012 | 1.28 |
| 61 | 1.89 | 0.0521 | 0.1590 | 0.3187 | 0.0003 | 0.999 |
| 62 | 1.95 | 0.0404 | 0.1245 | 0.2497 | 0.0013 | 1.26 |
| 63 | 1.98 | 0.0836 | 0.2554 | 0.5117 | 0.0006 | 0.622 |
| 64 | 2.00 | 0.0437 | 0.1366 | 0.2743 | 0.0008 | 1.16 |
| 65 | 2.05 | 0.0610 | 0.1875 | 0.3760 | 0.0000 | 0.849 |
| 66 | 2.09 | 0.0341 | 0.1062 | 0.2132 | 0.0004 | 1.49 |
| 67 | 2.12 | 0.0957 | 0.2937 | 0.5889 | 0.0007 | 0.541 |
| 68 | 2.14 | 0.0499 | 0.1540 | 0.3091 | 0.0006 | 1.03 |
| 69 | 2.21 | 0.0611 | 0.1879 | 0.3769 | 0.0010 | 0.842 |
| 70 | 2.22 | 0.0599 | 0.1826 | 0.3659 | 0.0006 | 0.869 |
| 71 | 2.25 | 0.0723 | 0.2213 | 0.4435 | 0.0017 | 0.714 |
| 72 | 2.26 | 0.0415 | 0.1272 | 0.2550 | 0.0003 | 1.25 |
| 73 | 2.27 | 0.0392 | 0.1207 | 0.2422 | 0.0004 | 1.31 |
| 74 | 2.34 | 0.1027 | 0.3113 | 0.6233 | 0.0010 | 0.510 |
| 75 | 2.38 | 0.0501 | 0.1553 | 0.3117 | 0.0013 | 1.02 |
| 76 | 2.42 | 0.0436 | 0.1347 | 0.2702 | 0.0003 | 1.18 |
| 77 | 2.46 | 0.1228 | 0.3681 | 0.7364 | 0.0010 | 0.431 |
| 78 | 2.47 | 0.1131 | 0.3425 | 0.6858 | 0.0041 | 0.459 |
| 79 | 2.48 | 0.0639 | 0.1942 | 0.3891 | 0.0002 | 0.819 |
| 80 | 2.56 | 0.0595 | 0.1841 | 0.3696 | 0.0005 | 0.862 |
| 81 | 2.65 | 0.2180 | 0.6509 | 1.3014 | 0.0006 | 0.244 |
| 82 | 2.67 | 0.0836 | 0.2529 | 0.5065 | 0.0001 | 0.629 |
| 83 | 2.71 | 0.0646 | 0.1959 | 0.3923 | 0.0002 | 0.812 |
| 84 | 2.73 | 0.0971 | 0.2929 | 0.5862 | 0.0024 | 0.539 |
| 85 | 2.76 | 0.1049 | 0.3148 | 0.6297 | 0.0006 | 0.505 |
| 86 | 2.77 | 0.0780 | 0.2354 | 0.4713 | 0.0010 | 0.673 |
| 87 | 2.87 | 0.0561 | 0.1694 | 0.3392 | 0.0001 | 0.939 |
| 88 | 2.88 | 0.0485 | 0.1475 | 0.2955 | 0.0006 | 1.07 |
| 89 | 2.91 | 0.0349 | 0.1067 | 0.2138 | 0.0003 | 1.49 |
| 90 | 2.99 | 0.0399 | 0.1224 | 0.2455 | 0.0010 | 1.29 |
| 91 | 3.02 | 0.0337 | 0.1031 | 0.2066 | 0.0008 | 1.53 |
| 92 | 3.03 | 0.0567 | 0.1718 | 0.3440 | 0.0008 | 0.922 |
| 93 | 3.07 | 0.0610 | 0.1844 | 0.3692 | 0.0017 | 0.855 |
| 94 | 3.10 | 0.1373 | 0.4121 | 0.8245 | 0.0013 | 0.385 |
| 95 | 3.23 | 0.1325 | 0.3931 | 0.7856 | 0.0000 | 0.405 |
| 96 | 3.38 | 0.1403 | 0.4324 | 0.8674 | 0.0000 | 0.368 |
| 97 | 3.48 | 0.1669 | 0.4994 | 0.9988 | 0.0000 | 0.319 |
| 98 | 3.54 | 0.1766 | 0.5174 | 1.0325 | 0.0001 | 0.308 |
| 99 | 3.79 | 0.0285 | 0.0889 | 0.1787 | 0.0047 | 1.70 |
| 100 | 3.79 | 0.0281 | 0.0873 | 0.1753 | 0.0193 | 1.49 |
| 101 | 3.81 | 0.0312 | 0.0966 | 0.1940 | 0.0123 | 1.46 |
| 102 | 3.83 | 0.0295 | 0.0909 | 0.1825 | 0.0164 | 1.48 |
| 103 | 3.86 | 0.0312 | 0.0958 | 0.1922 | 0.0010 | 1.64 |
| 104 | 3.87 | 0.0468 | 0.1412 | 0.2828 | 0.0043 | 1.09 |
| 105 | 3.88 | 0.0391 | 0.1198 | 0.2402 | 0.0113 | 1.21 |
| 106 | 3.89 | 0.0324 | 0.0987 | 0.1979 | 0.0000 | 1.61 |
| 107 | 3.91 | 0.0298 | 0.0910 | 0.1824 | 0.0000 | 1.75 |
| 108 | 3.93 | 0.0361 | 0.1114 | 0.2235 | 0.0027 | 1.40 |
| 109 | 3.95 | 0.0346 | 0.1061 | 0.2129 | 0.0022 | 1.47 |
| 110 | 3.97 | 0.0329 | 0.1009 | 0.2024 | 0.0072 | 1.47 |
| 111 | 3.99 | 0.0378 | 0.1142 | 0.2287 | 0.0030 | 1.36 |
| 112 | 4.05 | 0.0450 | 0.1353 | 0.2709 | 0.0015 | 1.16 |
| 113 | 4.06 | 0.0400 | 0.1212 | 0.2427 | 0.0016 | 1.30 |
| 114 | 4.07 | 0.0758 | 0.2239 | 0.4471 | 0.0061 | 0.692 |
| 115 | 4.08 | 0.0704 | 0.2089 | 0.4176 | 0.0019 | 0.755 |
| 116 | 4.13 | 0.0403 | 0.1229 | 0.2462 | 0.0087 | 1.21 |
| 117 | 4.13 | 0.0436 | 0.1322 | 0.2649 | 0.0064 | 1.15 |
| 118 | 4.15 | 0.0451 | 0.1360 | 0.2724 | 0.0035 | 1.14 |
| 119 | 4.17 | 0.0681 | 0.2004 | 0.4002 | 0.0045 | 0.777 |
| 120 | 4.19 | 0.0457 | 0.1372 | 0.2745 | 0.0000 | 1.16 |
| 121 | 4.22 | 0.0610 | 0.1806 | 0.3608 | 0.0102 | 0.834 |
| 122 | 4.23 | 0.0573 | 0.1692 | 0.3380 | 0.0126 | 0.875 |
| 123 | 4.30 | 0.0514 | 0.1521 | 0.3039 | 0.0052 | 1.01 |
| 124 | 4.30 | 0.0515 | 0.1531 | 0.3061 | 0.0032 | 1.02 |
| 125 | 4.33 | 0.0681 | 0.1996 | 0.3984 | 0.0104 | 0.758 |
| 126 | 4.56 | 0.0716 | 0.2066 | 0.4116 | 0.0000 | 0.770 |
| 127 | 4.66 | 0.0308 | 0.0926 | 0.1853 | 0.0106 | 1.54 |
| 128 | 4.69 | 0.0283 | 0.0835 | 0.1667 | 0.0289 | 1.42 |
| 129 | 4.71 | 0.0289 | 0.0853 | 0.1703 | 0.0000 | 1.87 |
| 130 | 4.75 | 0.0350 | 0.1024 | 0.2043 | 0.0117 | 1.40 |
| 131 | 4.78 | 0.0255 | 0.0751 | 0.1500 | 0.0306 | 1.51 |
| 132 | 4.78 | 0.0288 | 0.0848 | 0.1694 | 0.0001 | 1.87 |
| 133 | 4.79 | 0.0324 | 0.0949 | 0.1894 | 0.0208 | 1.38 |
| 134 | 4.80 | 0.0295 | 0.0861 | 0.1718 | 0.0184 | 1.52 |
| 135 | 4.83 | 0.0407 | 0.1183 | 0.2359 | 0.0065 | 1.28 |
| 136 | 4.85 | 0.0288 | 0.0845 | 0.1686 | 0.0000 | 1.88 |
| 137 | 4.87 | 0.0350 | 0.1019 | 0.2034 | 0.0333 | 1.18 |
| 138 | 4.89 | 0.0363 | 0.1054 | 0.2103 | 0.0097 | 1.38 |
| 139 | 5.00 | 0.0395 | 0.1169 | 0.2337 | 0.0036 | 1.32 |
| 140 | 5.01 | 0.0648 | 0.1852 | 0.3687 | 0.0008 | 0.856 |
| 141 | 5.07 | 0.0459 | 0.1335 | 0.2662 | 0.0132 | 1.09 |
| 142 | 5.09 | 0.0942 | 0.2663 | 0.5296 | 0.0388 | 0.522 |
| 143 | 5.12 | 0.0606 | 0.1744 | 0.3475 | 0.0239 | 0.802 |
| 144 | 5.24 | 0.0420 | 0.1245 | 0.2490 | 0.0034 | 1.24 |
| 145 | 5.28 | 0.0471 | 0.1397 | 0.2792 | 0.0005 | 1.14 |
| 146 | 5.37 | 0.0475 | 0.1383 | 0.2759 | 0.0004 | 1.15 |
| 147 | 5.45 | 0.0500 | 0.1445 | 0.2881 | 0.0010 | 1.09 |
| 148 | 5.50 | 0.0534 | 0.1540 | 0.3069 | 0.0002 | 1.03 |
| 149 | 5.53 | 0.0632 | 0.1809 | 0.3603 | 0.0015 | 0.872 |
| 150 | 5.59 | 0.0597 | 0.1701 | 0.3386 | 0.0005 | 0.933 |
| 151 | 5.65 | 0.0582 | 0.1652 | 0.3287 | 0.0002 | 0.962 |
| 152 | 5.70 | 0.0474 | 0.1348 | 0.2683 | 0.0014 | 1.17 |
| 153 | 5.72 | 0.0571 | 0.1623 | 0.3230 | 0.0009 | 0.975 |
| 154 | 5.80 | 0.0437 | 0.1251 | 0.2490 | 0.0018 | 1.25 |
| 155 | 5.83 | 0.0472 | 0.1338 | 0.2661 | 0.0015 | 1.18 |
| 156 | 5.91 | 0.0367 | 0.1077 | 0.2151 | 0.0035 | 1.43 |
| 157 | 5.95 | 0.0464 | 0.1306 | 0.2597 | 0.0006 | 1.21 |
| 158 | 6.05 | 0.0361 | 0.1025 | 0.2040 | 0.0006 | 1.54 |
| 159 | 6.11 | 0.0381 | 0.1088 | 0.2167 | 0.0017 | 1.44 |
| 160 | 6.24 | 0.0441 | 0.1251 | 0.2490 | 0.0016 | 1.26 |
| 161 | 6.26 | 0.0407 | 0.1154 | 0.2296 | 0.0060 | 1.31 |
| 162 | 6.38 | 0.0427 | 0.1174 | 0.2327 | 0.0005 | 1.35 |
| 163 | 6.42 | 0.0379 | 0.1045 | 0.2072 | 0.0005 | 1.52 |
| 164 | 6.44 | 0.0348 | 0.0956 | 0.1896 | 0.0008 | 1.65 |
| 165 | 6.47 | 0.0349 | 0.0946 | 0.1872 | 0.0007 | 1.67 |
| 166 | 6.53 | 0.0303 | 0.0826 | 0.1635 | 0.0006 | 1.91 |
| 167 | 6.54 | 0.0334 | 0.0912 | 0.1806 | 0.0004 | 1.74 |
| 168 | 6.57 | 0.0352 | 0.0954 | 0.1889 | 0.0005 | 1.66 |
| 169 | 6.64 | 0.0366 | 0.0995 | 0.1970 | 0.0001 | 1.60 |
| 170 | 6.68 | 0.0353 | 0.0956 | 0.1893 | 0.0001 | 1.66 |
| 171 | 6.72 | 0.0369 | 0.1003 | 0.1985 | 0.0009 | 1.57 |
| 172 | 6.76 | 0.0326 | 0.0880 | 0.1740 | 0.0006 | 1.80 |
| 173 | 6.85 | 0.0322 | 0.0862 | 0.1704 | 0.0002 | 1.84 |
| 174 | 6.86 | 0.0327 | 0.0876 | 0.1730 | 0.0009 | 1.80 |
| 175 | 6.95 | 0.0383 | 0.1024 | 0.2022 | 0.0005 | 1.55 |
| 176 | 6.99 | 0.0310 | 0.0824 | 0.1627 | 0.0003 | 1.92 |
| 177 | 7.31 | 0.0290 | 0.0768 | 0.1515 | 0.0065 | 1.91 |
| 178 | 7.36 | 0.0337 | 0.0887 | 0.1748 | 0.0006 | 1.78 |
| 179 | 7.38 | 0.0343 | 0.0914 | 0.1803 | 0.0097 | 1.57 |
| 180 | 7.56 | 0.0420 | 0.1117 | 0.2204 | 0.0125 | 1.28 |

Over the whole mesh at 300 K, with the branches numbered by frequency and the means weighted by heat capacity:

| Branch | Mean THz | Heat capacity (kJ/(m³ K)) | Mean speed (km/s) | Mean width (THz) | Particle conductivity (mW/(m K)) |
| --- | --- | --- | --- | --- | --- |
| 1 | 0.32 | 6.5 | 1.009 | 0.1645 | 9.4 |
| 2 | 0.38 | 6.7 | 0.778 | 0.1056 | 9.4 |
| 3 | 0.46 | 6.7 | 0.545 | 0.1673 | 2.5 |
| 4 | 0.51 | 6.9 | 0.432 | 0.1640 | 1.0 |
| 5 | 0.55 | 6.9 | 0.438 | 0.1509 | 1.1 |
| 6 | 0.59 | 6.9 | 0.315 | 0.1329 | 0.6 |
| 7 | 0.63 | 6.9 | 0.331 | 0.1248 | 0.8 |
| 8 | 0.66 | 6.9 | 0.319 | 0.1344 | 0.5 |
| 9 | 0.69 | 6.9 | 0.319 | 0.1371 | 0.4 |
| 10 | 0.73 | 6.9 | 0.250 | 0.1406 | 0.3 |
| 11 | 0.75 | 6.9 | 0.249 | 0.1753 | 0.2 |
| 12 | 0.78 | 6.8 | 0.250 | 0.1703 | 0.2 |
| 13 | 0.81 | 6.8 | 0.231 | 0.1579 | 0.2 |
| 14 | 0.84 | 6.8 | 0.211 | 0.1425 | 0.2 |
| 15 | 0.86 | 6.8 | 0.231 | 0.1716 | 0.2 |
| 16 | 0.89 | 6.8 | 0.262 | 0.1532 | 0.3 |
| 17 | 0.92 | 6.8 | 0.240 | 0.1546 | 0.2 |
| 18 | 0.95 | 6.8 | 0.202 | 0.1651 | 0.1 |
| 19 | 0.97 | 6.8 | 0.224 | 0.1349 | 0.2 |
| 20 | 1.00 | 6.8 | 0.259 | 0.1314 | 0.3 |
| 21 | 1.02 | 6.8 | 0.239 | 0.1606 | 0.2 |
| 22 | 1.05 | 6.8 | 0.251 | 0.1554 | 0.2 |
| 23 | 1.07 | 6.8 | 0.188 | 0.1714 | 0.1 |
| 24 | 1.09 | 6.8 | 0.198 | 0.1581 | 0.1 |
| 25 | 1.12 | 6.8 | 0.199 | 0.1750 | 0.1 |
| 26 | 1.15 | 6.8 | 0.185 | 0.1496 | 0.1 |
| 27 | 1.18 | 6.8 | 0.215 | 0.1617 | 0.2 |
| 28 | 1.20 | 6.8 | 0.178 | 0.1869 | 0.1 |
| 29 | 1.23 | 6.8 | 0.201 | 0.1622 | 0.1 |
| 30 | 1.26 | 6.8 | 0.237 | 0.1590 | 0.2 |
| 31 | 1.28 | 6.8 | 0.215 | 0.1537 | 0.2 |
| 32 | 1.30 | 6.8 | 0.185 | 0.1272 | 0.1 |
| 33 | 1.33 | 6.8 | 0.174 | 0.1517 | 0.1 |
| 34 | 1.35 | 6.8 | 0.133 | 0.1374 | 0.1 |
| 35 | 1.36 | 6.8 | 0.138 | 0.1454 | 0.1 |
| 36 | 1.38 | 6.8 | 0.156 | 0.1188 | 0.1 |
| 37 | 1.40 | 6.8 | 0.136 | 0.1254 | 0.1 |
| 38 | 1.42 | 6.8 | 0.120 | 0.1189 | 0.1 |
| 39 | 1.43 | 6.8 | 0.135 | 0.1358 | 0.1 |
| 40 | 1.45 | 6.8 | 0.130 | 0.1609 | 0.0 |
| 41 | 1.47 | 6.8 | 0.147 | 0.1410 | 0.1 |
| 42 | 1.49 | 6.8 | 0.135 | 0.1201 | 0.1 |
| 43 | 1.51 | 6.8 | 0.136 | 0.1303 | 0.1 |
| 44 | 1.52 | 6.8 | 0.143 | 0.1196 | 0.1 |
| 45 | 1.54 | 6.8 | 0.130 | 0.1408 | 0.1 |
| 46 | 1.57 | 6.8 | 0.121 | 0.1386 | 0.1 |
| 47 | 1.58 | 6.8 | 0.145 | 0.1472 | 0.1 |
| 48 | 1.61 | 6.8 | 0.141 | 0.1358 | 0.1 |
| 49 | 1.62 | 6.8 | 0.150 | 0.1343 | 0.1 |
| 50 | 1.65 | 6.8 | 0.140 | 0.1354 | 0.1 |
| 51 | 1.67 | 6.8 | 0.154 | 0.1237 | 0.1 |
| 52 | 1.70 | 6.8 | 0.192 | 0.1588 | 0.1 |
| 53 | 1.71 | 6.8 | 0.178 | 0.1720 | 0.1 |
| 54 | 1.74 | 6.8 | 0.205 | 0.1765 | 0.1 |
| 55 | 1.76 | 6.8 | 0.192 | 0.1946 | 0.1 |
| 56 | 1.78 | 6.8 | 0.197 | 0.1684 | 0.1 |
| 57 | 1.81 | 6.8 | 0.251 | 0.1852 | 0.2 |
| 58 | 1.83 | 6.8 | 0.257 | 0.1737 | 0.2 |
| 59 | 1.86 | 6.8 | 0.167 | 0.1596 | 0.1 |
| 60 | 1.89 | 6.8 | 0.156 | 0.1639 | 0.1 |
| 61 | 1.92 | 6.8 | 0.183 | 0.1567 | 0.1 |
| 62 | 1.95 | 6.8 | 0.140 | 0.1733 | 0.1 |
| 63 | 1.97 | 6.8 | 0.140 | 0.1730 | 0.0 |
| 64 | 2.00 | 6.8 | 0.139 | 0.1604 | 0.1 |
| 65 | 2.03 | 6.8 | 0.164 | 0.1684 | 0.1 |
| 66 | 2.08 | 6.8 | 0.235 | 0.1612 | 0.1 |
| 67 | 2.12 | 6.8 | 0.246 | 0.1716 | 0.2 |
| 68 | 2.15 | 6.8 | 0.203 | 0.1606 | 0.1 |
| 69 | 2.18 | 6.8 | 0.216 | 0.1828 | 0.1 |
| 70 | 2.21 | 6.8 | 0.194 | 0.1903 | 0.1 |
| 71 | 2.24 | 6.8 | 0.120 | 0.1880 | 0.0 |
| 72 | 2.27 | 6.8 | 0.096 | 0.1848 | 0.0 |
| 73 | 2.30 | 6.8 | 0.162 | 0.1715 | 0.1 |
| 74 | 2.33 | 6.8 | 0.146 | 0.1988 | 0.1 |
| 75 | 2.37 | 6.8 | 0.129 | 0.1974 | 0.0 |
| 76 | 2.41 | 6.8 | 0.201 | 0.2150 | 0.1 |
| 77 | 2.45 | 6.8 | 0.133 | 0.2371 | 0.0 |
| 78 | 2.47 | 6.8 | 0.102 | 0.2857 | 0.0 |
| 79 | 2.51 | 6.8 | 0.135 | 0.3229 | 0.0 |
| 80 | 2.55 | 6.8 | 0.179 | 0.2255 | 0.1 |
| 81 | 2.60 | 6.8 | 0.191 | 0.3739 | 0.0 |
| 82 | 2.64 | 6.8 | 0.162 | 0.3767 | 0.0 |
| 83 | 2.68 | 6.8 | 0.141 | 0.2701 | 0.0 |
| 84 | 2.73 | 6.8 | 0.155 | 0.3142 | 0.0 |
| 85 | 2.77 | 6.7 | 0.173 | 0.3023 | 0.1 |
| 86 | 2.81 | 6.7 | 0.230 | 0.2538 | 0.1 |
| 87 | 2.85 | 6.7 | 0.161 | 0.2236 | 0.1 |
| 88 | 2.89 | 6.7 | 0.169 | 0.1471 | 0.1 |
| 89 | 2.93 | 6.7 | 0.224 | 0.1392 | 0.2 |
| 90 | 2.98 | 6.7 | 0.119 | 0.1409 | 0.0 |
| 91 | 3.00 | 6.7 | 0.168 | 0.1299 | 0.1 |
| 92 | 3.03 | 6.7 | 0.145 | 0.1252 | 0.1 |
| 93 | 3.07 | 6.7 | 0.135 | 0.1995 | 0.0 |
| 94 | 3.11 | 6.7 | 0.062 | 0.4921 | 0.0 |
| 95 | 3.25 | 6.7 | 0.075 | 0.3849 | 0.0 |
| 96 | 3.33 | 6.7 | 0.136 | 0.4133 | 0.0 |
| 97 | 3.46 | 6.7 | 0.062 | 0.4825 | 0.0 |
| 98 | 3.53 | 6.7 | 0.046 | 0.6919 | 0.0 |
| 99 | 3.78 | 6.7 | 0.055 | 0.1021 | 0.0 |
| 100 | 3.80 | 6.7 | 0.049 | 0.1151 | 0.0 |
| 101 | 3.82 | 6.6 | 0.052 | 0.1002 | 0.0 |
| 102 | 3.83 | 6.6 | 0.049 | 0.1045 | 0.0 |
| 103 | 3.85 | 6.6 | 0.046 | 0.1030 | 0.0 |
| 104 | 3.86 | 6.6 | 0.066 | 0.1204 | 0.0 |
| 105 | 3.88 | 6.6 | 0.063 | 0.1153 | 0.0 |
| 106 | 3.90 | 6.6 | 0.052 | 0.1159 | 0.0 |
| 107 | 3.92 | 6.6 | 0.071 | 0.1073 | 0.0 |
| 108 | 3.94 | 6.6 | 0.082 | 0.1087 | 0.0 |
| 109 | 3.96 | 6.6 | 0.095 | 0.1180 | 0.0 |
| 110 | 3.98 | 6.6 | 0.110 | 0.1203 | 0.0 |
| 111 | 4.01 | 6.6 | 0.106 | 0.1313 | 0.0 |
| 112 | 4.03 | 6.6 | 0.076 | 0.1386 | 0.0 |
| 113 | 4.05 | 6.6 | 0.089 | 0.1395 | 0.0 |
| 114 | 4.07 | 6.6 | 0.111 | 0.1591 | 0.0 |
| 115 | 4.09 | 6.6 | 0.079 | 0.1751 | 0.0 |
| 116 | 4.11 | 6.6 | 0.075 | 0.1705 | 0.0 |
| 117 | 4.13 | 6.6 | 0.092 | 0.1644 | 0.0 |
| 118 | 4.15 | 6.6 | 0.091 | 0.1711 | 0.0 |
| 119 | 4.17 | 6.6 | 0.085 | 0.1581 | 0.0 |
| 120 | 4.20 | 6.6 | 0.068 | 0.1482 | 0.0 |
| 121 | 4.23 | 6.6 | 0.098 | 0.1919 | 0.0 |
| 122 | 4.25 | 6.6 | 0.126 | 0.1665 | 0.0 |
| 123 | 4.28 | 6.6 | 0.095 | 0.1668 | 0.0 |
| 124 | 4.30 | 6.6 | 0.086 | 0.1761 | 0.0 |
| 125 | 4.34 | 6.6 | 0.077 | 0.1839 | 0.0 |
| 126 | 4.57 | 6.6 | 0.045 | 0.3375 | 0.0 |
| 127 | 4.65 | 6.6 | 0.053 | 0.1210 | 0.0 |
| 128 | 4.69 | 6.5 | 0.053 | 0.1014 | 0.0 |
| 129 | 4.72 | 6.5 | 0.057 | 0.0991 | 0.0 |
| 130 | 4.75 | 6.5 | 0.056 | 0.1057 | 0.0 |
| 131 | 4.77 | 6.5 | 0.047 | 0.0996 | 0.0 |
| 132 | 4.78 | 6.5 | 0.045 | 0.1007 | 0.0 |
| 133 | 4.79 | 6.5 | 0.042 | 0.1036 | 0.0 |
| 134 | 4.80 | 6.5 | 0.060 | 0.1093 | 0.0 |
| 135 | 4.82 | 6.5 | 0.046 | 0.1237 | 0.0 |
| 136 | 4.84 | 6.5 | 0.055 | 0.1156 | 0.0 |
| 137 | 4.87 | 6.5 | 0.047 | 0.1297 | 0.0 |
| 138 | 4.90 | 6.5 | 0.045 | 0.1338 | 0.0 |
| 139 | 4.99 | 6.5 | 0.155 | 0.1210 | 0.1 |
| 140 | 5.03 | 6.5 | 0.106 | 0.1992 | 0.0 |
| 141 | 5.07 | 6.5 | 0.084 | 0.1633 | 0.0 |
| 142 | 5.09 | 6.5 | 0.084 | 0.2899 | 0.0 |
| 143 | 5.12 | 6.5 | 0.092 | 0.2223 | 0.0 |
| 144 | 5.25 | 6.5 | 0.158 | 0.1364 | 0.1 |
| 145 | 5.31 | 6.5 | 0.184 | 0.1493 | 0.1 |
| 146 | 5.40 | 6.4 | 0.223 | 0.1481 | 0.1 |
| 147 | 5.46 | 6.4 | 0.133 | 0.1530 | 0.1 |
| 148 | 5.52 | 6.4 | 0.198 | 0.1599 | 0.1 |
| 149 | 5.56 | 6.4 | 0.245 | 0.1623 | 0.2 |
| 150 | 5.61 | 6.4 | 0.233 | 0.1545 | 0.2 |
| 151 | 5.68 | 6.4 | 0.193 | 0.1511 | 0.1 |
| 152 | 5.72 | 6.4 | 0.252 | 0.1516 | 0.2 |
| 153 | 5.78 | 6.4 | 0.232 | 0.1324 | 0.3 |
| 154 | 5.83 | 6.4 | 0.284 | 0.1292 | 0.3 |
| 155 | 5.88 | 6.4 | 0.262 | 0.1243 | 0.3 |
| 156 | 5.93 | 6.4 | 0.274 | 0.1233 | 0.3 |
| 157 | 5.99 | 6.4 | 0.247 | 0.1251 | 0.2 |
| 158 | 6.07 | 6.3 | 0.326 | 0.1233 | 0.4 |
| 159 | 6.14 | 6.3 | 0.267 | 0.1182 | 0.3 |
| 160 | 6.21 | 6.3 | 0.229 | 0.1299 | 0.2 |
| 161 | 6.28 | 6.3 | 0.241 | 0.1172 | 0.2 |
| 162 | 6.33 | 6.3 | 0.251 | 0.1104 | 0.2 |
| 163 | 6.38 | 6.3 | 0.266 | 0.1057 | 0.3 |
| 164 | 6.43 | 6.3 | 0.244 | 0.1014 | 0.2 |
| 165 | 6.47 | 6.3 | 0.233 | 0.0968 | 0.2 |
| 166 | 6.51 | 6.3 | 0.273 | 0.0959 | 0.3 |
| 167 | 6.56 | 6.3 | 0.304 | 0.0924 | 0.4 |
| 168 | 6.60 | 6.3 | 0.292 | 0.0942 | 0.4 |
| 169 | 6.66 | 6.2 | 0.230 | 0.0958 | 0.3 |
| 170 | 6.71 | 6.2 | 0.277 | 0.0940 | 0.3 |
| 171 | 6.77 | 6.2 | 0.272 | 0.0892 | 0.3 |
| 172 | 6.82 | 6.2 | 0.249 | 0.0894 | 0.3 |
| 173 | 6.87 | 6.2 | 0.299 | 0.0904 | 0.4 |
| 174 | 6.93 | 6.2 | 0.400 | 0.0945 | 0.7 |
| 175 | 7.01 | 6.2 | 0.522 | 0.0901 | 1.3 |
| 176 | 7.15 | 6.2 | 0.897 | 0.0963 | 3.7 |
| 177 | 7.30 | 6.1 | 0.267 | 0.0922 | 0.4 |
| 178 | 7.41 | 6.1 | 0.264 | 0.1005 | 0.3 |
| 179 | 7.52 | 6.1 | 0.517 | 0.1100 | 1.6 |
| 180 | 7.64 | 6.1 | 0.667 | 0.1426 | 1.7 |

The heat capacity comes to 1.20 MJ/(m³ K), and the last column to 0.0527 W/(m K). The mean mode moves at 0.19 km/s and has a width of 0.16 THz, against a mean spacing between branches of 7.83/180 = 0.043 THz. Weighted by the particle conductivity, the median speed is 0.91 km/s, the median lifetime 1.8 ps and the median mean free path 1.7 nm.

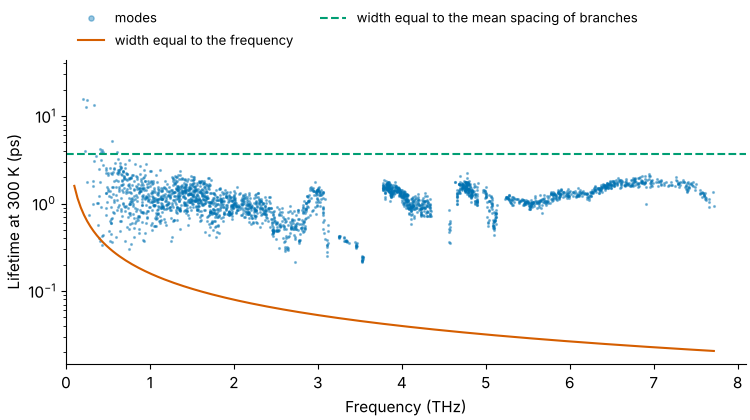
The lifetimes at 300 K of 2,500 modes of F2-6, picked at random from the mesh's distinct wave vectors. Modes below the dashed line overlap their neighbours, as do some above it where branches crowd. Below the solid line a mode would hardly oscillate, and 2 of those drawn lie there.

#### The conductivity

Conductivities are in W/(m K). x, y and z are the Cartesian axes in which the conventional cell's unit vectors are a = (1.000, 0.000, 0.000), b = (0.254, 0.967, 0.001), c = (0.106, 0.104, 0.989).

| T (K) | xx | yy | zz | yz | xz | xy | Mean as particles | Mean between branches | Mean in total | Width ÷ frequency, capped at 100%, mean by heat capacity |
| --- | --- | --- | --- | --- | --- | --- | --- | --- | --- | --- |
| 50 | 0.303 | 0.269 | 0.371 | 0.061 | −0.032 | 0.094 | 0.222 | 0.093 | 0.314 | 1.8% |
| 100 | 0.263 | 0.243 | 0.316 | 0.069 | −0.023 | 0.081 | 0.129 | 0.145 | 0.274 | 3.0% |
| 150 | 0.256 | 0.237 | 0.301 | 0.068 | −0.021 | 0.077 | 0.096 | 0.169 | 0.264 | 4.2% |
| 200 | 0.250 | 0.232 | 0.291 | 0.066 | −0.021 | 0.074 | 0.076 | 0.182 | 0.258 | 5.5% |
| 300 | 0.243 | 0.225 | 0.278 | 0.060 | −0.021 | 0.068 | 0.053 | 0.196 | 0.249 | 8.1% |
| 400 | 0.240 | 0.222 | 0.271 | 0.056 | −0.021 | 0.065 | 0.040 | 0.204 | 0.244 | 10.6% |
| 500 | 0.239 | 0.222 | 0.267 | 0.052 | −0.021 | 0.061 | 0.032 | 0.210 | 0.242 | 13.1% |
| 600 | 0.239 | 0.222 | 0.264 | 0.049 | −0.020 | 0.059 | 0.027 | 0.215 | 0.242 | 15.6% |
| 750 | 0.241 | 0.224 | 0.263 | 0.045 | −0.019 | 0.055 | 0.022 | 0.221 | 0.243 | 19.2% |
| 900 | 0.243 | 0.226 | 0.264 | 0.042 | −0.018 | 0.052 | 0.018 | 0.226 | 0.244 | 22.7% |

At 300 K the principal values are 0.139, 0.281 and 0.326, and the terms between branches give 79% of the mean. From 300 to 600 K the mean goes as T to the power −0.04, where particles with a classical heat capacity would give −1. The value at 50 K hangs on few modes, and is the least sure.

With the heat capacity C, the mean conductivity gives the diffusivity κ/C, which sets how fast a change of temperature spreads, and the effusivity √(κC), which sets how much heat a surface takes up.

| T (K) | κ (W/(m K)) | C (MJ/(m³ K)) | Diffusivity (mm²/s) | Effusivity (W √s/(m² K)) |
| --- | --- | --- | --- | --- |
| 100 | 0.274 | 0.969 | 0.283 | 520 |
| 300 | 0.249 | 1.20 | 0.208 | 550 |
| 600 | 0.242 | 1.22 | 0.198 | 540 |

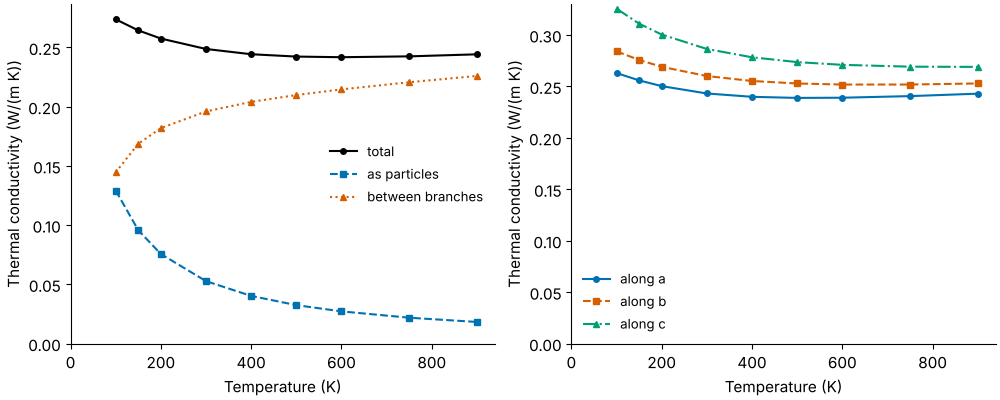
The lattice's thermal conductivity of F2-6, from the first run (on a mesh, with Lorentzian lines), as the mean over directions with its two parts (left), and in total along the conventional cell's axes (right).

#### Which phonons carry it

| Frequency (THz) | Particle conductivity at 300 K (mW/(m K)) |
| --- | --- |
| 0.00 to 0.39 | 19.4 |
| 0.39 to 0.78 | 7.0 |
| 0.78 to 1.17 | 2.7 |
| 1.17 to 1.56 | 1.8 |
| 1.56 to 1.95 | 1.8 |
| 1.95 to 2.34 | 1.1 |
| 2.34 to 2.73 | 0.5 |
| 2.73 to 3.12 | 0.8 |
| 3.12 to 3.51 | 0.0 |
| 3.51 to 3.90 | 0.1 |
| 3.90 to 4.29 | 0.5 |
| 4.29 to 4.68 | 0.0 |
| 4.68 to 5.07 | 0.2 |
| 5.07 to 5.46 | 0.4 |
| 5.46 to 5.85 | 1.3 |
| 5.85 to 6.24 | 1.6 |
| 6.24 to 6.63 | 2.2 |
| 6.63 to 7.02 | 3.1 |
| 7.02 to 7.41 | 4.8 |
| 7.41 to 7.80 | 3.4 |

| Mean free path up to (nm) | Share of the particle conductivity |
| --- | --- |
| 0.060 | 0.3% |
| 0.12 | 1.8% |
| 0.24 | 7.7% |
| 0.48 | 21.5% |
| 0.96 | 38.5% |
| 1.9 | 51.3% |
| 3.9 | 67.3% |
| 7.7 | 79.9% |
| 15 | 87.0% |

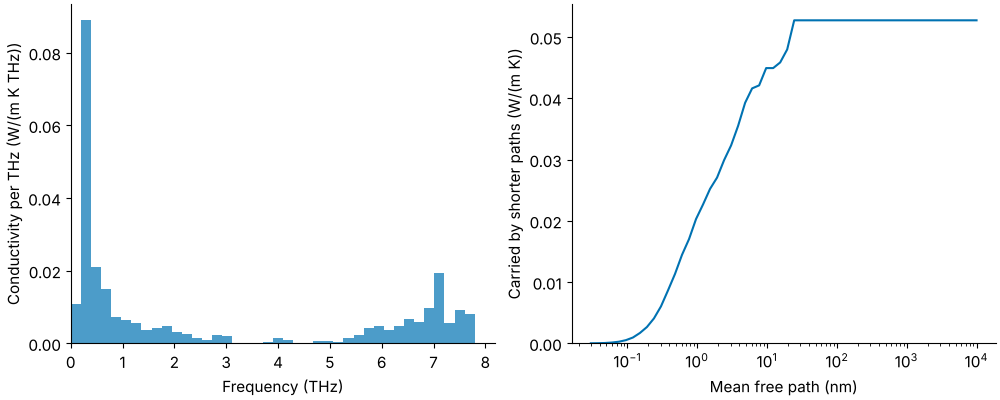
Which phonons of F2-6 carry the particle part of the conductivity at 300 K, by frequency (left) and accumulated over mean free path (right). Half of it comes from under 0.8 THz, and half from paths shorter than 1.7 nm.

Walls a distance L apart add a rate of about v/L to each mode. This is the mean conductivity with them, taking the terms between branches as unchanged, beside that of an isotopically pure crystal.

| T (K) | Large crystal | L = 10 nm | L = 30 nm | L = 100 nm | L = 1,000 nm | No isotopes |
| --- | --- | --- | --- | --- | --- | --- |
| 100 | 0.274 | 0.218 | 0.240 | 0.258 | 0.272 | 0.275 |
| 300 | 0.249 | 0.237 | 0.243 | 0.246 | 0.248 | 0.249 |
| 600 | 0.242 | 0.238 | 0.240 | 0.241 | 0.242 | 0.242 |

#### Convergence

At 300 K, as means over directions in W/(m K):

| Run | Wave vectors | Range of the constants (Å) | As particles | Between branches | Total |
| --- | --- | --- | --- | --- | --- |
| Main | 60 | 6.64 | 0.053 | 0.196 | 0.249 |
| Coarser mesh | 24 | 6.64 | 0.037 | 0.198 | 0.236 |
| Coarser mesh and shorter range | 24 | 5.45 | 0.047 | 0.198 | 0.245 |

The runs' differences give an error bar on the mean at 300 K. Where the finer mesh gives more, what a mesh misses is taken to go as its spacing.

| Source | Arithmetic | Change (W/(m K)) |
| --- | --- | --- |
| Mesh, carried on to an endless one | (0.249 − 0.236)/(∛(60/24) − 1) | 0.036 |
| Range of the constants | 0.245 − 0.236 | 0.009 |

The root of the sum of their squares is 0.037 W/(m K).

A finite mesh misses the longest sound waves, and relaxation times treat collisions that keep the crystal momentum as if they resisted the flow. Both tend to make the value too low, and leaving out four-phonon scattering and defects makes it too high.

### The polymorph's values

At 300 K the mean is 0.25 ± 0.04 W/(m K). That bar is the mean's alone, and covers the mesh and the range of the third-order constants, but those constants weren't tested against DFT for F2-6. It doesn't cover the harmonic supercell's size, four-phonon scattering, the shift of frequencies with temperature or defects, which may matter more.

At 300 K F2-6 conducts 0.243, 0.260 and 0.286 W/(m K) along its conventional axes a, b and c. Half of its particle part comes from mean free paths under 1.7 nm, and grains of 30 nm would bring the mean down to 0.243 W/(m K).

The formula for the coherence counts beating within one layer, chain or molecular unit as flow, even where no force joins that unit to the next. So it can overstate the conductivity across weak bonds, and with it the mean, which the bar doesn't cover. In F2-6 the modes' widths at 300 K average 8% of their frequencies, counting none as over 100%, and modes wider than their frequency hold 0.1% of the heat capacity. The theory takes the widths to be small, so the value is far rougher than its bar. For these phonons DFT's structure of F2-6 was relaxed afresh in the learned potential, which changed it by 0.1% in volume and up to 0.31 Å in an atom's place. The phonons are those of the result, which can differ from the search's structure too. With the force constants interpolated between the supercell's own wave vectors, F2-6 has imaginary modes down to 0.14i THz, which are left out of any sum that meets them. At q = (−1/18, 1/9, −1/18) in the conventional cell's reciprocal axes, interpolation gives 0.14i THz, and a supercell that holds that wave vector gives 0.10 THz. So that mode is an artefact of the interpolation. In F2-6 44% of the rms force at 600 K isn't harmonic, so its values at that temperature and above are rough. For Ag in F2-6 79% of the rms force isn't harmonic at 300 K, so that element's motion is rough from there. No separate long-range electric term is added to the phonons, so the splitting of longitudinal from transverse optical modes is missing at Γ and rough near it. The values are for a perfect crystal, and assume that the phase survives at each temperature.

The terms between branches here have Lorentzian lines, which overstate the pairs of modes that lie far apart in frequency. A rough test took the modes as damped oscillators instead, with 16 wave vectors, a small supercell and the widths found before. At 300 K it lowers the mean conductivity of F2-6 by 8%, or 14% in the worst direction. So the values with Lorentzians are probably too high by about that much, which their bars don't cover.

Further known sources of error: the Lorentzian lines, which overstate the terms between branches.

## Inelastic neutron scattering of polymorph F2-6

The phonons here are calculated in the learned interatomic potential that was used for the structure search.

A neutron that creates a phonon loses that phonon's energy, so the scattering at each momentum transfer Q maps the spectrum. For one mode of angular frequency ω and eigenvector e, the strength is |Σ b·exp(−Q·U·Q/2)·(Q·e)/√m|²·(n + 1)·ħ/(2ω). Σ runs over the primitive cell's N atoms, b is the natural element's coherent scattering length in pymatgen's table, U the atom's mean square displacement, m its mass and n the mode's occupation. The dynamical matrix is taken at Q with the atoms' positions in its phases, so e already holds the phase factor through which the atoms interfere. S(Q, E) is the sum of the strengths in an energy bin, averaged over the directions of Q, and divided by N and by the bin's width. Modes under 0.1 THz are left out.

### Polymorph F2-6

The phonons are the learned potential's, from a supercell of 1200 atoms. In each of 40 shells of Q, 0.25 1/Å thick, 100 vectors were drawn at random. The table gives S(Q, E) in thousandths of fm² per meV and atom, averaged over ranges of Q in 1/Å. Empty rows are skipped. Below the optical modes the scattering comes from few of the vectors, and is the least sure. Warming fills the low modes, but its thermal factor also weakens every one-phonon line, so the warm spectrum can lie under the cold one at high energies.

| Energy (meV) | 20 K, Q 0 to 2 | 20 K, Q 2 to 4 | 20 K, Q 4 to 6 | 20 K, Q 6 to 8 | 20 K, Q 8 to 10 | 300 K, Q 2 to 10 |
| --- | --- | --- | --- | --- | --- | --- |
| 0.0 to 0.8 | 1.6 | 57.0 | 133.5 | 130.4 | 398.4 | 519.3 |
| 0.8 to 1.7 | 15.4 | 180.9 | 318.1 | 628.3 | 847.1 | 1262.8 |
| 1.7 to 2.5 | 17.8 | 197.6 | 476.0 | 863.6 | 1230.5 | 1343.2 |
| 2.5 to 3.4 | 20.2 | 189.9 | 470.9 | 815.5 | 1248.6 | 1085.7 |
| 3.4 to 4.2 | 14.7 | 161.8 | 363.8 | 652.8 | 944.8 | 762.8 |
| 4.2 to 5.0 | 12.0 | 135.4 | 318.9 | 573.7 | 829.2 | 577.3 |
| 5.0 to 5.9 | 13.2 | 127.1 | 311.6 | 562.1 | 800.9 | 485.9 |
| 5.9 to 6.7 | 13.0 | 119.2 | 299.1 | 533.8 | 779.9 | 418.6 |
| 6.7 to 7.6 | 10.0 | 85.7 | 221.9 | 397.8 | 571.9 | 280.4 |
| 7.6 to 8.4 | 7.7 | 64.7 | 166.7 | 305.0 | 411.8 | 184.4 |
| 8.4 to 9.3 | 5.4 | 43.0 | 117.3 | 209.4 | 282.0 | 115.6 |
| 9.3 to 10.1 | 4.6 | 44.1 | 113.3 | 192.8 | 279.4 | 111.1 |
| 10.1 to 10.9 | 3.6 | 35.2 | 96.9 | 160.9 | 227.2 | 91.5 |
| 10.9 to 11.8 | 2.9 | 30.1 | 76.3 | 130.6 | 197.2 | 72.9 |
| 11.8 to 12.6 | 2.3 | 34.8 | 92.1 | 154.4 | 239.8 | 91.3 |
| 12.6 to 13.5 | 1.6 | 13.5 | 35.1 | 61.4 | 95.1 | 30.6 |
| 13.5 to 14.3 | 1.4 | 8.4 | 20.3 | 35.1 | 47.5 | 13.0 |
| 14.3 to 15.1 | 1.1 | 6.1 | 15.6 | 26.0 | 39.5 | 9.9 |
| 15.1 to 16.0 | 4.2 | 25.5 | 64.4 | 122.2 | 168.0 | 52.4 |
| 16.0 to 16.8 | 6.7 | 41.6 | 109.6 | 199.1 | 268.6 | 84.5 |
| 16.8 to 17.7 | 5.6 | 34.3 | 88.7 | 155.5 | 234.3 | 65.4 |
| 17.7 to 18.5 | 1.6 | 10.8 | 27.5 | 44.5 | 70.0 | 18.8 |
| 18.5 to 19.4 | 1.2 | 6.6 | 17.7 | 32.3 | 43.7 | 11.6 |
| 19.4 to 20.2 | 6.2 | 34.5 | 94.2 | 163.9 | 237.9 | 64.2 |
| 20.2 to 21.0 | 3.0 | 14.0 | 35.7 | 65.9 | 95.4 | 25.1 |
| 21.0 to 21.9 | 2.2 | 9.5 | 24.3 | 42.7 | 63.1 | 16.0 |
| 21.9 to 22.7 | 2.3 | 9.6 | 24.0 | 44.0 | 65.0 | 16.5 |
| 22.7 to 23.6 | 3.2 | 12.9 | 34.0 | 59.6 | 85.6 | 22.7 |
| 23.6 to 24.4 | 2.9 | 12.0 | 33.7 | 58.0 | 89.0 | 21.3 |
| 24.4 to 25.2 | 1.9 | 8.6 | 22.5 | 39.2 | 63.9 | 14.1 |
| 25.2 to 26.1 | 1.9 | 9.1 | 22.7 | 42.8 | 63.2 | 14.8 |
| 26.1 to 26.9 | 3.0 | 13.4 | 32.9 | 58.4 | 92.2 | 22.3 |
| 26.9 to 27.8 | 2.5 | 10.7 | 28.9 | 53.5 | 77.1 | 19.0 |
| 27.8 to 28.6 | 2.2 | 10.8 | 29.2 | 50.0 | 77.2 | 18.5 |
| 28.6 to 29.5 | 1.2 | 5.8 | 14.9 | 25.5 | 37.5 | 9.0 |
| 29.5 to 30.3 | 0.8 | 3.5 | 9.4 | 16.5 | 24.0 | 5.2 |
| 30.3 to 31.1 | 0.8 | 3.7 | 9.9 | 18.0 | 27.5 | 5.2 |
| 31.1 to 32.0 | 0.6 | 3.3 | 7.0 | 13.2 | 20.5 | 4.0 |
| 32.0 to 32.8 | 0.1 | 0.2 | 0.4 | 1.0 | 1.1 | 0.3 |

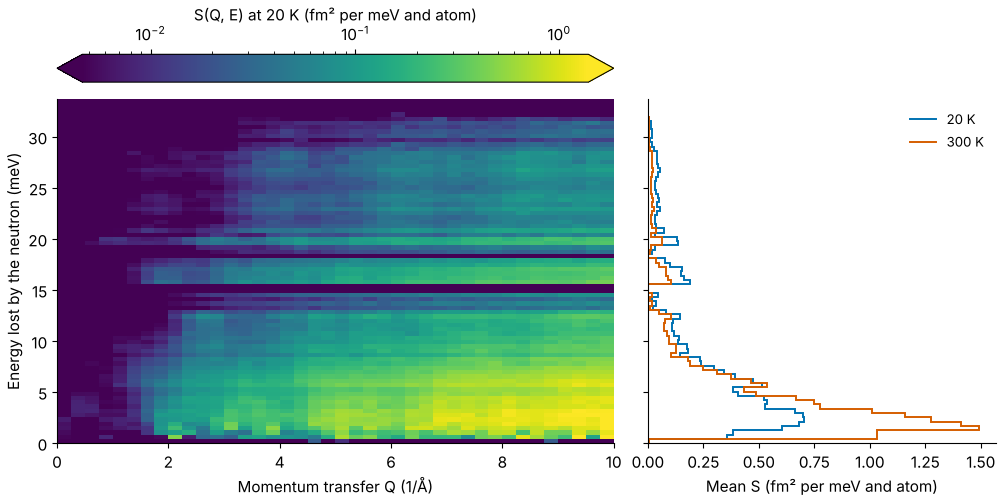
The coherent one-phonon scattering by a powder of F2-6 at 20 K (left, on a logarithmic scale), and its mean over Q from 2 to 10 1/Å at two temperatures (right). The speckle comes from sampling 100 vectors in each shell of Q.

These are the peaks of the mean spectrum at 20 K. A peak is a bin, 0.42 meV wide, that stands over three combined standard errors above the dip between it and any higher one. The search starts after the first bin that lies wholly above 0.1 THz, and at most the ten highest are listed.

| Energy (meV) | THz | S (fm² per meV and atom) | Standard error of S over ten batches of directions |
| --- | --- | --- | --- |
| 2.3 | 0.56 | 0.7027 | ±0.0118 |
| 5.7 | 1.37 | 0.5154 | ±0.0041 |
| 9.0 | 2.19 | 0.1813 | ±0.0028 |
| 12.4 | 3.00 | 0.1452 | ±0.0037 |
| 15.8 | 3.82 | 0.1900 | ±0.0040 |
| 17.0 | 4.12 | 0.1553 | ±0.0014 |
| 19.6 | 4.73 | 0.1350 | ±0.0021 |
| 20.8 | 5.04 | 0.0735 | ±0.0012 |
| 22.9 | 5.55 | 0.0564 | ±0.0012 |
| 26.7 | 6.46 | 0.0541 | ±0.0009 |

### Limits

As a test, six supercells were drawn from the harmonic phonons' own distribution of displacements, with zero-point motion. This is the rms force that the harmonic constants miss in them, as a share of the whole, at the first of 100, 300 and 600 K where it passes 40%. The test's supercell is smaller than the phonons', and has harmonic constants of its own. A large share need not shift an element's mean frequency much.

| T (K) | All atoms of F2-6 | K | Br | Y | Ag | Au |
| --- | --- | --- | --- | --- | --- | --- |
| 300 | 38% | 46% | 38% | 28% | 79% | 40% |
| 600 | 44% | 60% | 43% | 38% | 67% | 61% |

The bars cover the sampling alone. Incoherent scattering, absorption, scattering by several phonons and the modes' widths are left out, as is which Q and E an instrument can reach. For these phonons DFT's structure of F2-6 was relaxed afresh in the learned potential, which changed it by 0.1% in volume and up to 0.31 Å in an atom's place. The phonons are those of the result, which can differ from the search's structure too. With the force constants interpolated between the supercell's own wave vectors, F2-6 has imaginary modes down to 0.14i THz, which are left out of any sum that meets them. At q = (−1/18, 1/9, −1/18) in the conventional cell's reciprocal axes, interpolation gives 0.14i THz, and a supercell that holds that wave vector gives 0.10 THz. So that mode is an artefact of the interpolation. In F2-6 44% of the rms force at 600 K isn't harmonic, so its values at that temperature and above are rough. For Ag in F2-6 79% of the rms force isn't harmonic at 300 K, so that element's motion is rough from there. No separate long-range electric term is added to the phonons, so the splitting of longitudinal from transverse optical modes is missing at Γ and rough near it.

## Powder patterns and thermal motion of polymorph F2-6

DFT here is VASP in r²SCAN+rVV10.

The phonons here are calculated in the learned interatomic potential that was used for the structure search.

A powder pattern is how a laboratory would recognise the phase. The lines' places follow from the cell by Bragg's law, λ = 2d sin θ, and their strengths from the structure factor F = Σ f·exp(−2π² g·U·g)·exp(2πi g·r), summed over the atoms. Here g is the reciprocal vector of length 1/d, r an atom's place, U its tensor of mean square displacements, and f its scattering strength. For X-rays f starts at the atomic number and falls with sin θ/λ, and for neutrons it's a fixed length, which doesn't grow with the atomic number. Both come from standard tables for neutral, natural atoms. The wavelength is set to λ = 1.5406 Å (copper Kα₁) throughout.

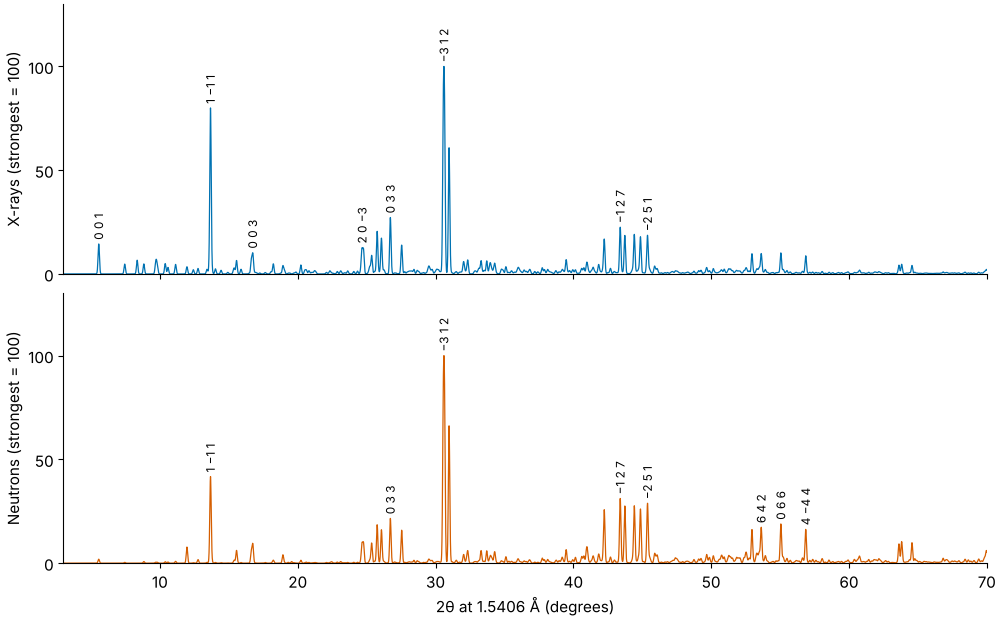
The calculated powder pattern of F2-6, for X-rays (top) and neutrons (bottom). Lines are given a full width of 0.12°, and some strong peaks are labelled, in the conventional cell of F2-6, by the reflection that adds the most at their top.

### Polymorph F2-6

DFT's static cell, in P1, has a = 10.857, b = 12.256 and c = 15.789 Å, with α = 82.5°, β = 83.8° and γ = 75.7°. The thermal strain comes from the learned potential's phonons in twelve strained cells. To first order it is the elastic compliance times Σ E·γ/V, where E is a mode's energy with its zero-point part, γ its Grüneisen tensor and V the volume. At 300 K that gives 0.72%, 0.24% and 1.61% along a, b and c. The cell then has a = 10.935, b = 12.285 and c = 16.043 Å, with α = 82.9°, β = 84.1° and γ = 76.0°, which is 2.9% larger in volume. The fractional coordinates are left as DFT's.

#### Thermal motion

An atom of mass m has U = Σ E·e·e*/(m·ω²), averaged over the mesh's wave vectors and summed over the branches, where E is a mode's energy with its zero-point part and e the atom's part of its eigenvector. These come from the learned potential's harmonic phonons, on a mesh of 8×6×6. A finite mesh misses a little of the longest waves' motion. At 300 K the distinct sites have the following, in Å², with B = 8π²U for the mean.

| Element and Wyckoff letter | x | y | z | Least U | Middle | Greatest | Mean U | B |
| --- | --- | --- | --- | --- | --- | --- | --- | --- |
| K a | 0.1003 | 0.0679 | 0.0570 | 0.0300 | 0.0471 | 0.0792 | 0.0521 | 4.12 |
| K a | 0.1051 | 0.3975 | 0.3912 | 0.0279 | 0.0308 | 0.1834 | 0.0807 | 6.37 |
| Br a | 0.7686 | 0.8754 | 0.7914 | 0.0283 | 0.0348 | 0.0638 | 0.0423 | 3.34 |
| Br a | 0.9799 | 0.1022 | 0.8760 | 0.0275 | 0.0445 | 0.0616 | 0.0445 | 3.51 |
| Br a | 0.0424 | 0.5343 | 0.8024 | 0.0255 | 0.0313 | 0.0701 | 0.0423 | 3.34 |
| Br a | 0.2103 | 0.7963 | 0.8586 | 0.0323 | 0.0352 | 0.0942 | 0.0539 | 4.25 |
| Br a | 0.7231 | 0.0902 | 0.5770 | 0.0268 | 0.0295 | 0.0541 | 0.0368 | 2.91 |
| Br a | 0.8851 | 0.3092 | 0.6713 | 0.0225 | 0.0275 | 0.0392 | 0.0297 | 2.35 |
| Br a | 0.3577 | 0.3707 | 0.2697 | 0.0221 | 0.0267 | 0.0456 | 0.0315 | 2.48 |
| Br a | 0.4583 | 0.2646 | 0.0474 | 0.0250 | 0.0260 | 0.0578 | 0.0363 | 2.86 |
| Br a | 0.6550 | 0.2886 | 0.3711 | 0.0227 | 0.0292 | 0.0450 | 0.0323 | 2.55 |
| Br a | 0.5430 | 0.4015 | 0.6052 | 0.0232 | 0.0291 | 0.0617 | 0.0380 | 3.00 |
| Br a | 0.2446 | 0.5737 | 0.0797 | 0.0253 | 0.0300 | 0.0542 | 0.0365 | 2.88 |
| Br a | 0.1247 | 0.3290 | 0.9796 | 0.0214 | 0.0265 | 0.0398 | 0.0292 | 2.31 |
| Br a | 0.3991 | 0.4780 | 0.8320 | 0.0227 | 0.0287 | 0.0577 | 0.0364 | 2.87 |
| Br a | 0.6171 | 0.1853 | 0.8191 | 0.0228 | 0.0290 | 0.0625 | 0.0381 | 3.01 |
| Br a | 0.8197 | 0.1801 | 0.1406 | 0.0281 | 0.0365 | 0.0579 | 0.0408 | 3.22 |
| Br a | 0.9794 | 0.4381 | 0.2100 | 0.0269 | 0.0435 | 0.0621 | 0.0442 | 3.49 |
| Br a | 0.0126 | 0.8505 | 0.1235 | 0.0273 | 0.0393 | 0.0722 | 0.0463 | 3.65 |
| Br a | 0.2051 | 0.1411 | 0.2149 | 0.0282 | 0.0336 | 0.0493 | 0.0370 | 2.92 |
| Br a | 0.7595 | 0.4226 | 0.9034 | 0.0268 | 0.0290 | 0.0595 | 0.0385 | 3.04 |
| Br a | 0.8778 | 0.6468 | 0.0121 | 0.0218 | 0.0267 | 0.0535 | 0.0340 | 2.69 |
| Br a | 0.3340 | 0.7081 | 0.6172 | 0.0237 | 0.0269 | 0.0526 | 0.0344 | 2.72 |
| Br a | 0.4482 | 0.5997 | 0.3845 | 0.0282 | 0.0285 | 0.0560 | 0.0376 | 2.97 |
| Br a | 0.6835 | 0.6221 | 0.7014 | 0.0226 | 0.0264 | 0.0420 | 0.0303 | 2.39 |
| Br a | 0.5462 | 0.7185 | 0.9348 | 0.0232 | 0.0298 | 0.0528 | 0.0353 | 2.78 |
| Br a | 0.2417 | 0.9024 | 0.4121 | 0.0245 | 0.0276 | 0.0515 | 0.0345 | 2.73 |
| Br a | 0.1141 | 0.6642 | 0.3227 | 0.0237 | 0.0293 | 0.0529 | 0.0353 | 2.79 |
| Br a | 0.3813 | 0.8165 | 0.1583 | 0.0256 | 0.0290 | 0.0592 | 0.0379 | 2.99 |
| Br a | 0.6015 | 0.5201 | 0.1564 | 0.0273 | 0.0303 | 0.0636 | 0.0404 | 3.19 |
| Br a | 0.8134 | 0.5151 | 0.4552 | 0.0296 | 0.0416 | 0.0757 | 0.0490 | 3.87 |
| Br a | 0.9691 | 0.7971 | 0.5459 | 0.0294 | 0.0308 | 0.0617 | 0.0406 | 3.21 |
| Br a | 0.9968 | 0.1856 | 0.4380 | 0.0257 | 0.0361 | 0.0446 | 0.0354 | 2.80 |
| Br a | 0.1852 | 0.4756 | 0.5541 | 0.0265 | 0.0353 | 0.0533 | 0.0384 | 3.03 |
| Br a | 0.7305 | 0.7479 | 0.2455 | 0.0271 | 0.0299 | 0.0560 | 0.0377 | 2.97 |
| Br a | 0.8715 | 0.9657 | 0.3505 | 0.0217 | 0.0291 | 0.0497 | 0.0335 | 2.64 |
| Br a | 0.3584 | 0.0307 | 0.9321 | 0.0217 | 0.0252 | 0.0371 | 0.0280 | 2.21 |
| Br a | 0.4515 | 0.9393 | 0.7095 | 0.0239 | 0.0287 | 0.0649 | 0.0392 | 3.09 |
| Br a | 0.6633 | 0.9549 | 0.0416 | 0.0236 | 0.0277 | 0.0553 | 0.0355 | 2.81 |
| Br a | 0.5410 | 0.0565 | 0.2686 | 0.0218 | 0.0304 | 0.0655 | 0.0392 | 3.10 |
| Br a | 0.2506 | 0.2440 | 0.7456 | 0.0235 | 0.0304 | 0.0609 | 0.0383 | 3.02 |
| Br a | 0.1124 | 0.0177 | 0.6406 | 0.0217 | 0.0272 | 0.0535 | 0.0341 | 2.70 |
| Br a | 0.3759 | 0.1476 | 0.4888 | 0.0253 | 0.0311 | 0.0658 | 0.0407 | 3.21 |
| Br a | 0.5996 | 0.8491 | 0.4879 | 0.0249 | 0.0326 | 0.0624 | 0.0400 | 3.16 |
| Y a | 0.2176 | 0.3510 | 0.1344 | 0.0196 | 0.0287 | 0.0299 | 0.0261 | 2.06 |
| Y a | 0.7737 | 0.3031 | 0.5162 | 0.0214 | 0.0266 | 0.0331 | 0.0270 | 2.13 |
| Y a | 0.3684 | 0.2594 | 0.8905 | 0.0211 | 0.0233 | 0.0324 | 0.0256 | 2.02 |
| Y a | 0.6466 | 0.4014 | 0.7596 | 0.0226 | 0.0237 | 0.0352 | 0.0272 | 2.15 |
| Y a | 0.2151 | 0.6837 | 0.4755 | 0.0205 | 0.0270 | 0.0330 | 0.0268 | 2.12 |
| Y a | 0.7909 | 0.6465 | 0.8538 | 0.0208 | 0.0253 | 0.0349 | 0.0270 | 2.13 |
| Y a | 0.3525 | 0.6020 | 0.2250 | 0.0230 | 0.0241 | 0.0400 | 0.0290 | 2.29 |
| Y a | 0.6366 | 0.7348 | 0.0923 | 0.0219 | 0.0248 | 0.0363 | 0.0277 | 2.18 |
| Y a | 0.2091 | 0.0241 | 0.7958 | 0.0203 | 0.0274 | 0.0346 | 0.0274 | 2.17 |
| Y a | 0.7851 | 0.9625 | 0.1881 | 0.0206 | 0.0266 | 0.0345 | 0.0272 | 2.15 |
| Y a | 0.3511 | 0.9305 | 0.5573 | 0.0216 | 0.0271 | 0.0351 | 0.0280 | 2.21 |
| Y a | 0.6307 | 0.0651 | 0.4237 | 0.0235 | 0.0273 | 0.0354 | 0.0287 | 2.27 |
| Ag a | 0.9419 | 0.2214 | 0.2686 | 0.0352 | 0.0472 | 0.0854 | 0.0559 | 4.42 |
| Ag a | 0.9229 | 0.5313 | 0.5967 | 0.0315 | 0.0532 | 0.1184 | 0.0677 | 5.35 |
| Au a | 0.9915 | 0.8349 | 0.8199 | 0.0309 | 0.0385 | 0.0512 | 0.0402 | 3.18 |
| Au a | 0.0088 | 0.6822 | 0.6826 | 0.0279 | 0.0337 | 0.0358 | 0.0325 | 2.56 |

| T (K) | Mean U of K | Mean U of Br | Mean U of Y | Mean U of Ag | Mean U of Au |
| --- | --- | --- | --- | --- | --- |
| 0 | 0.0056 | 0.0032 | 0.0023 | 0.0040 | 0.0022 |
| 100 | 0.0230 | 0.0130 | 0.0095 | 0.0209 | 0.0123 |
| 200 | 0.0446 | 0.0253 | 0.0183 | 0.0413 | 0.0243 |
| 300 | 0.0664 | 0.0377 | 0.0273 | 0.0618 | 0.0364 |
| 400 | 0.0884 | 0.0502 | 0.0363 | 0.0824 | 0.0484 |
| 600 | 0.1323 | 0.0752 | 0.0544 | 0.1235 | 0.0726 |
| 900 | 0.1984 | 0.1127 | 0.0815 | 0.1852 | 0.1089 |

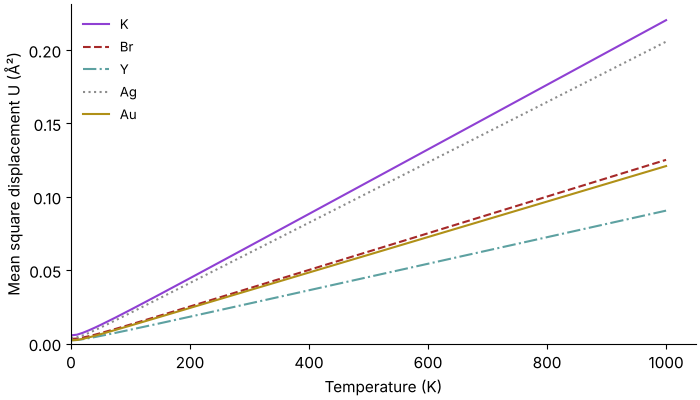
The harmonic mean square displacement along one direction in F2-6, averaged over directions and over each element's atoms. What remains at 0 K is zero-point motion.

#### The strongest X-ray line, worked through

For 1 −1 1, d = 6.4718 Å, so 2θ = 13.67° and sin θ/λ = 0.0773 per Å. Each element's sum is over its atoms in the calculated cell of 60, and holds their phases and thermal factors.

| Element | f (electrons) | Sum, real part | Imaginary part |
| --- | --- | --- | --- |
| K | 17.41 | 1.563 | 1.047 |
| Br | 33.40 | −0.499 | −0.013 |
| Y | 36.55 | 11.781 | −0.459 |
| Ag | 45.07 | 1.907 | −0.136 |
| Au | 76.61 | 1.954 | −0.088 |

Adding f times each sum gives |F| = 676.9 electrons. The line's strength is |F|² times the number of equivalent reflections, 2, times the Lorentz and polarisation factor (1 + cos²2θ)/(sin²θ·cos θ) = 138.2. Neutrons have the same form without the factor 1 + cos²2θ.

#### Lines

From 2θ = 3.1° to 70°, 213 distinct reflections reach 1% of the strongest for X-rays or for neutrons. These are the 150 strongest. Reflections that overlap are listed apart.

| h k l | d (Å) | 2θ (°) | Equivalents | X-ray F (electrons) | X-ray strength (strongest = 100) | Neutron F (fm) | Neutron strength (strongest = 100) |
| --- | --- | --- | --- | --- | --- | --- | --- |
| 0 0 1 | 15.8756 | 5.56 | 2 | 116.6 | 18.2 | 10.5 | 2.7 |
| 0 1 0 | 11.8604 | 7.45 | 2 | 89.5 | 6.0 | 6.3 | 0.5 |
| 1 0 0 | 10.5809 | 8.35 | 2 | 118.7 | 8.3 | 1.7 | 0.0 |
| 0 1 1 | 10.0005 | 8.84 | 2 | 107.3 | 6.1 | 10.6 | 1.1 |
| 1 0 1 | 9.1305 | 9.68 | 2 | 95.7 | 4.0 | 8.0 | 0.5 |
| 0 1 −1 | 9.0706 | 9.74 | 2 | 117.1 | 5.9 | 4.8 | 0.2 |
| 1 1 0 | 8.9993 | 9.82 | 2 | 88.7 | 3.4 | 8.1 | 0.5 |
| 1 0 −1 | 8.5112 | 10.39 | 2 | 128.3 | 6.3 | 11.7 | 1.0 |
| 1 1 1 | 8.3528 | 10.58 | 2 | 104.1 | 4.0 | 10.6 | 0.8 |
| 0 0 2 | 7.9378 | 11.14 | 2 | 132.1 | 5.8 | 14.1 | 1.2 |
| 1 1 −1 | 7.3927 | 11.96 | 2 | 123.3 | 4.4 | 45.3 | 10.9 |
| 1 −1 0 | 7.1185 | 12.42 | 2 | 98.1 | 2.6 | 7.6 | 0.3 |
| 0 1 2 | 6.9297 | 12.76 | 2 | 115.1 | 3.3 | 22.7 | 2.4 |
| 1 0 2 | 6.5947 | 13.42 | 2 | 111.0 | 2.8 | 11.0 | 0.5 |
| −1 1 1 | 6.5192 | 13.57 | 2 | 101.5 | 2.3 | 10.0 | 0.4 |
| 1 −1 1 | 6.4718 | 13.67 | 2 | 676.9 | 100.0 | 119.9 | 58.2 |
| 1 1 2 | 6.4211 | 13.78 | 2 | 91.5 | 1.8 | 16.1 | 1.0 |
| 0 1 −2 | 6.3075 | 14.03 | 2 | 122.2 | 3.1 | 11.0 | 0.5 |
| 1 0 −2 | 6.1300 | 14.44 | 2 | 106.4 | 2.2 | 9.0 | 0.3 |
| 0 2 1 | 5.7498 | 15.40 | 2 | 132.7 | 3.0 | 24.3 | 1.9 |
| 1 2 1 | 5.6899 | 15.56 | 2 | 220.5 | 8.2 | 52.4 | 8.6 |
| 1 1 −2 | 5.5743 | 15.89 | 2 | 132.8 | 2.8 | 11.8 | 0.4 |
| −1 1 2 | 5.3255 | 16.63 | 2 | 230.7 | 7.8 | 52.1 | 7.5 |
| 0 0 3 | 5.2919 | 16.74 | 2 | 271.4 | 10.6 | 60.5 | 10.0 |
| 2 0 0 | 5.2905 | 16.74 | 2 | 48.1 | 0.3 | 29.8 | 2.4 |
| 2 1 −1 | 4.8619 | 18.23 | 2 | 219.4 | 5.8 | 28.2 | 1.8 |
| 2 1 2 | 4.6856 | 18.92 | 2 | 207.4 | 4.8 | 51.1 | 5.6 |
| 0 1 −3 | 4.6599 | 19.03 | 2 | 137.8 | 2.1 | 15.1 | 0.5 |
| 1 2 −2 | 4.3865 | 20.23 | 2 | 235.7 | 5.4 | 32.3 | 2.0 |
| 2 −1 1 | 4.3250 | 20.52 | 2 | 151.3 | 2.2 | 11.8 | 0.3 |
| 1 1 −3 | 4.3032 | 20.62 | 2 | 154.2 | 2.2 | 19.1 | 0.7 |
| 1 −2 2 | 3.9801 | 22.32 | 2 | 138.5 | 1.5 | 10.7 | 0.2 |
| 0 2 −3 | 3.7633 | 23.62 | 2 | 159.5 | 1.8 | 18.9 | 0.5 |
| 1 2 −3 | 3.6547 | 24.34 | 2 | 152.3 | 1.5 | 17.2 | 0.4 |
| 2 0 −3 | 3.6069 | 24.66 | 2 | 443.7 | 12.7 | 97.0 | 12.0 |
| 2 3 0 | 3.5910 | 24.77 | 2 | 469.5 | 14.1 | 101.1 | 13.0 |
| 3 0 0 | 3.5270 | 25.23 | 2 | 259.2 | 4.1 | 40.0 | 2.0 |
| 1 2 4 | 3.5088 | 25.36 | 2 | 424.5 | 11.0 | 105.7 | 13.5 |
| 1 1 −4 | 3.4553 | 25.76 | 2 | 639.8 | 24.2 | 144.7 | 24.6 |
| 3 2 1 | 3.4147 | 26.07 | 2 | 608.2 | 21.3 | 139.4 | 22.4 |
| 3 0 −1 | 3.3889 | 26.28 | 2 | 181.7 | 1.9 | 27.2 | 0.8 |
| 0 3 3 | 3.3335 | 26.72 | 2 | 787.0 | 33.8 | 165.4 | 30.0 |
| 2 −2 2 | 3.2359 | 27.54 | 2 | 561.2 | 16.1 | 145.0 | 21.8 |
| 3 0 −2 | 3.1359 | 28.44 | 2 | 183.5 | 1.6 | 31.2 | 1.0 |
| −1 2 4 | 3.1123 | 28.66 | 2 | 193.9 | 1.8 | 38.0 | 1.4 |
| 1 3 4 | 3.0322 | 29.43 | 2 | 194.4 | 1.7 | 25.1 | 0.6 |
| 0 3 −3 | 3.0235 | 29.52 | 2 | 278.2 | 3.4 | 46.6 | 2.0 |
| 1 3 −3 | 3.0157 | 29.60 | 2 | 200.6 | 1.8 | 30.5 | 0.8 |
| 3 3 0 | 2.9998 | 29.76 | 2 | 212.2 | 2.0 | 39.6 | 1.4 |
| 1 2 5 | 2.9634 | 30.13 | 2 | 192.0 | 1.6 | 25.0 | 0.5 |
| 0 3 4 | 2.9549 | 30.22 | 2 | 220.3 | 2.0 | 31.6 | 0.9 |
| 1 4 −1 | 2.9225 | 30.56 | 2 | 1464.9 | 88.0 | 339.7 | 98.2 |
| −3 1 2 | 2.9145 | 30.65 | 2 | 1478.6 | 89.2 | 343.7 | 100.0 |
| 2 1 5 | 2.8842 | 30.98 | 2 | 1379.2 | 75.8 | 333.6 | 92.3 |
| 2 3 4 | 2.8764 | 31.07 | 2 | 207.5 | 1.7 | 29.5 | 0.7 |
| 3 0 −3 | 2.8371 | 31.51 | 2 | 171.2 | 1.1 | 47.2 | 1.8 |
| 1 4 3 | 2.7955 | 31.99 | 2 | 231.0 | 2.0 | 35.0 | 1.0 |
| 2 3 −3 | 2.7909 | 32.04 | 2 | 392.5 | 5.7 | 81.4 | 5.2 |
| 2 4 −1 | 2.7734 | 32.25 | 2 | 217.4 | 1.7 | 53.8 | 2.2 |
| 3 2 4 | 2.7664 | 32.34 | 2 | 451.9 | 7.4 | 98.6 | 7.4 |
| 2 4 3 | 2.6990 | 33.17 | 2 | 240.7 | 2.0 | 38.4 | 1.1 |
| 0 2 −5 | 2.6880 | 33.31 | 2 | 449.1 | 6.9 | 105.2 | 8.0 |
| 4 1 2 | 2.6563 | 33.72 | 2 | 454.8 | 6.9 | 105.7 | 7.9 |
| 1 1 6 | 2.6417 | 33.91 | 2 | 219.5 | 1.6 | 35.4 | 0.9 |
| 4 1 −1 | 2.6360 | 33.98 | 2 | 350.8 | 4.0 | 72.1 | 3.6 |
| 1 −4 1 | 2.6277 | 34.09 | 2 | 230.0 | 1.7 | 60.8 | 2.6 |
| 3 −2 2 | 2.6195 | 34.20 | 2 | 227.3 | 1.7 | 34.5 | 0.8 |
| 1 0 6 | 2.6141 | 34.28 | 2 | 289.8 | 2.7 | 64.0 | 2.8 |
| −1 4 2 | 2.6126 | 34.30 | 2 | 285.7 | 2.6 | 78.9 | 4.3 |
| −2 3 3 | 2.5540 | 35.11 | 2 | 346.8 | 3.7 | 76.7 | 3.9 |
| 0 5 1 | 2.3816 | 37.74 | 2 | 353.6 | 3.2 | 74.6 | 3.2 |
| 4 0 −3 | 2.2973 | 39.18 | 2 | 283.1 | 1.9 | 76.7 | 3.2 |
| 1 4 −4 | 2.2807 | 39.48 | 2 | 518.0 | 6.3 | 118.6 | 7.5 |
| 3 5 1 | 2.2441 | 40.15 | 2 | 263.9 | 1.6 | 82.1 | 3.5 |
| 1 2 7 | 2.2196 | 40.61 | 2 | 347.2 | 2.7 | 90.0 | 4.1 |
| 0 5 −2 | 2.2120 | 40.76 | 2 | 368.5 | 3.0 | 91.6 | 4.2 |
| −3 1 5 | 2.2035 | 40.92 | 2 | 232.9 | 1.2 | 74.7 | 2.8 |
| −4 2 1 | 2.2015 | 40.96 | 2 | 389.1 | 3.3 | 96.7 | 4.6 |
| 2 5 −2 | 2.1991 | 41.01 | 2 | 304.6 | 2.0 | 82.9 | 3.4 |
| 3 0 6 | 2.1982 | 41.03 | 2 | 262.1 | 1.5 | 73.9 | 2.7 |
| 4 1 5 | 2.1772 | 41.44 | 2 | 402.4 | 3.4 | 94.2 | 4.3 |
| 3 −3 3 | 2.1573 | 41.84 | 2 | 475.1 | 4.7 | 105.1 | 5.3 |
| 3 3 6 | 2.1404 | 42.19 | 2 | 295.6 | 1.8 | 73.0 | 2.5 |
| 4 3 −3 | 2.1377 | 42.24 | 2 | 992.5 | 19.9 | 269.9 | 34.3 |
| 5 0 0 | 2.1162 | 42.69 | 2 | 401.0 | 3.2 | 91.8 | 3.9 |
| 0 3 −6 | 2.1025 | 42.98 | 2 | 245.2 | 1.2 | 63.0 | 1.8 |
| −1 2 7 | 2.0832 | 43.40 | 2 | 1204.7 | 27.6 | 308.1 | 42.6 |
| 3 5 4 | 2.0682 | 43.73 | 2 | 1108.4 | 22.9 | 294.3 | 38.4 |
| 2 −1 7 | 2.0433 | 44.30 | 2 | 279.0 | 1.4 | 67.3 | 2.0 |
| 1 −3 6 | 2.0378 | 44.42 | 2 | 1117.6 | 22.5 | 291.5 | 36.6 |
| 3 4 −4 | 2.0354 | 44.48 | 2 | 258.4 | 1.2 | 80.6 | 2.8 |
| 5 2 −2 | 2.0243 | 44.73 | 2 | 283.1 | 1.4 | 87.4 | 3.3 |
| 5 0 3 | 2.0185 | 44.87 | 2 | 1125.4 | 22.3 | 293.0 | 36.4 |
| −2 5 1 | 1.9969 | 45.38 | 2 | 1078.4 | 20.0 | 296.6 | 36.5 |
| −3 4 2 | 1.9955 | 45.41 | 2 | 264.7 | 1.2 | 62.3 | 1.6 |
| 0 1 8 | 1.9904 | 45.54 | 2 | 371.7 | 2.4 | 88.0 | 3.2 |
| −2 3 6 | 1.9758 | 45.89 | 2 | 449.7 | 3.4 | 113.8 | 5.3 |
| 4 4 5 | 1.9722 | 45.98 | 2 | 269.9 | 1.2 | 77.6 | 2.4 |
| 2 6 3 | 1.9679 | 46.09 | 2 | 381.8 | 2.4 | 104.1 | 4.4 |
| 0 6 3 | 1.9166 | 47.40 | 2 | 242.5 | 0.9 | 66.0 | 1.7 |
| 2 −5 2 | 1.9124 | 47.50 | 2 | 236.0 | 0.9 | 66.5 | 1.7 |
| 1 −6 0 | 1.8666 | 48.75 | 2 | 333.4 | 1.6 | 80.5 | 2.4 |
| 5 3 −3 | 1.8542 | 49.09 | 2 | 348.1 | 1.7 | 84.3 | 2.6 |
| 4 4 −4 | 1.8482 | 49.26 | 2 | 332.9 | 1.6 | 80.9 | 2.4 |
| 3 1 −7 | 1.8338 | 49.68 | 2 | 490.7 | 3.4 | 120.5 | 5.2 |
| 0 2 −8 | 1.8269 | 49.88 | 2 | 287.6 | 1.1 | 92.0 | 3.0 |
| 5 5 1 | 1.8174 | 50.15 | 2 | 478.5 | 3.1 | 117.8 | 4.9 |
| 4 0 −6 | 1.8035 | 50.57 | 2 | 224.9 | 0.7 | 76.3 | 2.0 |
| 6 1 2 | 1.7979 | 50.74 | 2 | 337.1 | 1.5 | 97.0 | 3.2 |
| 4 6 0 | 1.7955 | 50.81 | 2 | 224.7 | 0.7 | 73.7 | 1.9 |
| 2 5 −5 | 1.7912 | 50.94 | 2 | 425.3 | 2.4 | 104.8 | 3.8 |
| 4 6 3 | 1.7799 | 51.29 | 2 | 403.8 | 2.1 | 107.0 | 3.9 |
| 6 1 −1 | 1.7762 | 51.40 | 2 | 391.5 | 2.0 | 96.2 | 3.1 |
| 1 5 7 | 1.7718 | 51.54 | 2 | 331.5 | 1.4 | 85.9 | 2.5 |
| 1 0 9 | 1.7618 | 51.85 | 2 | 346.8 | 1.5 | 98.3 | 3.2 |
| 3 −3 6 | 1.7580 | 51.97 | 2 | 320.3 | 1.3 | 91.6 | 2.8 |
| 2 4 8 | 1.7544 | 52.09 | 2 | 318.1 | 1.3 | 94.7 | 3.0 |
| 5 3 6 | 1.7456 | 52.37 | 2 | 373.1 | 1.7 | 98.2 | 3.1 |
| −3 4 5 | 1.7417 | 52.50 | 2 | 380.5 | 1.8 | 109.4 | 3.9 |
| 1 7 2 | 1.7397 | 52.56 | 2 | 420.0 | 2.2 | 113.6 | 4.2 |
| 5 5 4 | 1.7342 | 52.74 | 2 | 308.2 | 1.2 | 81.9 | 2.2 |
| 2 2 −8 | 1.7276 | 52.96 | 2 | 964.2 | 11.2 | 257.4 | 21.2 |
| 0 4 −7 | 1.7192 | 53.24 | 2 | 233.0 | 0.6 | 69.6 | 1.5 |
| 1 −6 3 | 1.7165 | 53.33 | 2 | 414.8 | 2.0 | 117.7 | 4.4 |
| 2 6 6 | 1.7137 | 53.42 | 2 | 269.0 | 0.9 | 83.2 | 2.2 |
| 4 −1 7 | 1.7114 | 53.50 | 2 | 451.9 | 2.4 | 119.2 | 4.5 |
| 5 −3 0 | 1.7082 | 53.61 | 2 | 396.7 | 1.9 | 114.4 | 4.1 |
| 6 4 2 | 1.7073 | 53.64 | 2 | 935.6 | 10.3 | 252.3 | 20.0 |
| 4 3 −6 | 1.6988 | 53.93 | 2 | 401.5 | 1.9 | 113.3 | 4.0 |
| 0 6 6 | 1.6667 | 55.05 | 2 | 1010.5 | 11.3 | 280.2 | 23.6 |
| 6 4 −1 | 1.6658 | 55.09 | 2 | 356.1 | 1.4 | 100.7 | 3.0 |
| 5 4 −4 | 1.6621 | 55.22 | 2 | 340.3 | 1.3 | 86.6 | 2.2 |
| −5 1 5 | 1.6545 | 55.49 | 2 | 300.3 | 1.0 | 72.5 | 1.6 |
| 3 3 9 | 1.6244 | 56.62 | 2 | 340.6 | 1.2 | 92.9 | 2.5 |
| 4 −4 4 | 1.6179 | 56.86 | 2 | 998.7 | 10.3 | 273.5 | 21.4 |
| 1 7 5 | 1.6046 | 57.38 | 2 | 249.0 | 0.6 | 79.1 | 1.8 |
| 6 −1 4 | 1.5873 | 58.06 | 2 | 281.4 | 0.8 | 76.5 | 1.6 |
| 1 3 −9 | 1.5422 | 59.93 | 2 | 307.8 | 0.9 | 79.4 | 1.7 |
| 7 3 3 | 1.5230 | 60.76 | 2 | 318.5 | 0.9 | 85.4 | 1.9 |
| 2 −1 10 | 1.5081 | 61.43 | 2 | 281.5 | 0.7 | 78.1 | 1.6 |
| −1 7 5 | 1.4922 | 62.16 | 2 | 350.4 | 1.0 | 96.2 | 2.3 |
| 2 8 −2 | 1.4612 | 63.63 | 2 | 798.6 | 5.1 | 228.5 | 12.6 |
| −6 2 4 | 1.4573 | 63.82 | 2 | 834.8 | 5.5 | 238.8 | 13.7 |
| 7 5 1 | 1.4458 | 64.39 | 2 | 244.3 | 0.5 | 85.4 | 1.7 |
| 4 2 10 | 1.4421 | 64.57 | 2 | 785.5 | 4.8 | 234.9 | 13.0 |
| 5 3 9 | 1.4382 | 64.77 | 2 | 325.7 | 0.8 | 103.9 | 2.5 |
| 2 4 11 | 1.3701 | 68.42 | 2 | 313.4 | 0.7 | 88.4 | 1.7 |
| 0 4 11 | 1.3528 | 69.42 | 2 | 243.5 | 0.4 | 83.5 | 1.5 |
| 4 7 8 | 1.3454 | 69.86 | 2 | 335.1 | 0.7 | 96.4 | 2.0 |
| 5 7 −4 | 1.3434 | 69.98 | 2 | 557.5 | 2.0 | 175.7 | 6.5 |

### Limits

As a test, six supercells were drawn from the harmonic phonons' own distribution of displacements, with zero-point motion. This is the rms force that the harmonic constants miss in them, as a share of the whole, at the first of 100, 300 and 600 K where it passes 40%. The test's supercell is smaller than the phonons', and has harmonic constants of its own. A large share need not shift an element's mean frequency much.

| T (K) | All atoms of F2-6 | K | Br | Y | Ag | Au |
| --- | --- | --- | --- | --- | --- | --- |
| 300 | 38% | 46% | 38% | 28% | 79% | 40% |
| 600 | 44% | 60% | 43% | 38% | 67% | 61% |

Texture, absorption, anomalous scattering and diffuse scattering are left out. The peaks' angles have no error bar, since the learned potential's relaxed structure is too far from DFT's for their lines to be compared. For these phonons DFT's structure of F2-6 was relaxed afresh in the learned potential, which changed it by 0.1% in volume and up to 0.31 Å in an atom's place. Only the thermal motion and expansion come from the result, which can differ from the search's structure too. With the force constants interpolated between the supercell's own wave vectors, F2-6 has imaginary modes down to 0.14i THz, which are left out of any sum that meets them. At q = (−1/18, 1/9, −1/18) in the conventional cell's reciprocal axes, interpolation gives 0.14i THz, and a supercell that holds that wave vector gives 0.10 THz. So that mode is an artefact of the interpolation. In F2-6 44% of the rms force at 600 K isn't harmonic, so its values at that temperature and above are rough. For Ag in F2-6 79% of the rms force isn't harmonic at 300 K, so that element's motion is rough from there. No separate long-range electric term is added to the phonons, so the splitting of longitudinal from transverse optical modes is missing at Γ and rough near it.

## Local structure and the atoms' vibrations of polymorph F2-6

The phonons here are calculated in the learned interatomic potential that was used for the structure search.

Total scattering and X-ray absorption fine structure see distances between atoms, blurred by vibration. Neighbours tend to move together, so the blur is less than their separate motions would give. For two atoms joined by the unit vector d, the mean square relative displacement is σ² = d·U₁·d + d·U₂·d − 2⟨(d·u₁)(d·u₂)⟩, where U is an atom's own mean square displacement and the last term is summed over all the phonons with their phases.

### Polymorph F2-6

The phonons are the learned potential's, from a supercell of 1200 atoms and a mesh of 8×6×6 wave vectors. Distances are those of its static structure, with no thermal expansion.

#### Near contacts

Each row is a set of contacts that symmetry makes equal, in the first shell of its two elements. Two elements are listed if their shortest distance is within 1.25 times the larger of their nearest-neighbour distances. A shell ends at the widest gap in their distances that begins within 1.35 times the shortest. σ² is in Å². The last column is the share of the two atoms' separate motion at 300 K that their moving together removes.

| Pair | Length (Å) | In the primitive cell | σ² at 20 K | σ² at 100 K | σ² at 200 K | σ² at 300 K | σ² at 450 K | σ² at 600 K | Correlation |
| --- | --- | --- | --- | --- | --- | --- | --- | --- | --- |
| K–Br | 3.063 | 1 | 0.0041 | 0.0054 | 0.0087 | 0.0124 | 0.0182 | 0.0241 | 84% |
| K–Br | 3.086 | 1 | 0.0042 | 0.0056 | 0.0092 | 0.0132 | 0.0194 | 0.0256 | 85% |
| K–Br | 3.141 | 1 | 0.0046 | 0.0064 | 0.0108 | 0.0156 | 0.0229 | 0.0304 | 83% |
| K–Br | 3.141 | 1 | 0.0046 | 0.0065 | 0.0109 | 0.0158 | 0.0232 | 0.0308 | 78% |
| K–Br | 3.179 | 1 | 0.0051 | 0.0074 | 0.0127 | 0.0185 | 0.0273 | 0.0362 | 80% |
| K–Br | 3.199 | 1 | 0.0049 | 0.0073 | 0.0125 | 0.0181 | 0.0267 | 0.0354 | 76% |
| K–Br | 3.253 | 1 | 0.0062 | 0.0114 | 0.0206 | 0.0303 | 0.0451 | 0.0599 | 78% |
| K–Br | 3.289 | 1 | 0.0068 | 0.0133 | 0.0244 | 0.0360 | 0.0536 | 0.0712 | 81% |
| K–Br | 3.294 | 1 | 0.0062 | 0.0108 | 0.0194 | 0.0285 | 0.0423 | 0.0562 | 73% |
| K–Br | 3.343 | 1 | 0.0068 | 0.0129 | 0.0236 | 0.0347 | 0.0517 | 0.0687 | 70% |
| K–Br | 3.366 | 1 | 0.0079 | 0.0182 | 0.0342 | 0.0506 | 0.0755 | 0.1005 | 67% |
| K–Br | 3.524 | 1 | 0.0087 | 0.0212 | 0.0401 | 0.0596 | 0.0890 | 0.1184 | 36% |
| K–Br | 3.709 | 1 | 0.0099 | 0.0262 | 0.0502 | 0.0747 | 0.1116 | 0.1486 | 36% |
| K–Br | 3.833 | 1 | 0.0180 | 0.0656 | 0.1290 | 0.1928 | 0.2888 | 0.3849 | 12% |
| Y–Br | 2.653 | 1 | 0.0018 | 0.0019 | 0.0027 | 0.0037 | 0.0052 | 0.0069 | 94% |
| Y–Br | 2.656 | 1 | 0.0018 | 0.0020 | 0.0028 | 0.0038 | 0.0054 | 0.0071 | 93% |
| Y–Br | 2.726 | 1 | 0.0021 | 0.0024 | 0.0036 | 0.0051 | 0.0074 | 0.0097 | 91% |
| Y–Br | 2.738 | 1 | 0.0021 | 0.0025 | 0.0037 | 0.0051 | 0.0074 | 0.0098 | 90% |
| Y–Br | 2.739 | 1 | 0.0021 | 0.0025 | 0.0038 | 0.0053 | 0.0077 | 0.0102 | 90% |
| Y–Br | 2.743 | 1 | 0.0021 | 0.0025 | 0.0037 | 0.0052 | 0.0075 | 0.0099 | 91% |
| Y–Br | 2.746 | 1 | 0.0021 | 0.0025 | 0.0038 | 0.0053 | 0.0077 | 0.0102 | 91% |
| Y–Br | 2.749 | 1 | 0.0021 | 0.0025 | 0.0038 | 0.0053 | 0.0078 | 0.0102 | 90% |
| Y–Br | 2.755 | 1 | 0.0021 | 0.0025 | 0.0038 | 0.0054 | 0.0078 | 0.0102 | 91% |
| Y–Br | 2.755 | 1 | 0.0021 | 0.0025 | 0.0038 | 0.0053 | 0.0077 | 0.0102 | 88% |
| Y–Br | 2.756 | 1 | 0.0021 | 0.0026 | 0.0039 | 0.0054 | 0.0079 | 0.0104 | 91% |
| Y–Br | 2.756 | 1 | 0.0021 | 0.0026 | 0.0039 | 0.0054 | 0.0079 | 0.0104 | 90% |
| Y–Br | 2.759 | 1 | 0.0021 | 0.0025 | 0.0038 | 0.0053 | 0.0078 | 0.0102 | 91% |
| Y–Br | 2.763 | 1 | 0.0022 | 0.0026 | 0.0039 | 0.0055 | 0.0079 | 0.0104 | 90% |
| Y–Br | 2.765 | 1 | 0.0022 | 0.0026 | 0.0040 | 0.0056 | 0.0081 | 0.0107 | 89% |
| Y–Br | 2.774 | 1 | 0.0022 | 0.0027 | 0.0041 | 0.0057 | 0.0083 | 0.0110 | 88% |
| Y–Br | 2.774 | 1 | 0.0022 | 0.0027 | 0.0041 | 0.0057 | 0.0083 | 0.0110 | 90% |
| Y–Br | 2.776 | 1 | 0.0022 | 0.0027 | 0.0041 | 0.0058 | 0.0084 | 0.0111 | 88% |
| Y–Br | 2.776 | 1 | 0.0022 | 0.0027 | 0.0042 | 0.0059 | 0.0086 | 0.0113 | 90% |
| Y–Br | 2.778 | 1 | 0.0022 | 0.0027 | 0.0041 | 0.0058 | 0.0085 | 0.0111 | 90% |
| Y–Br | 2.778 | 1 | 0.0022 | 0.0027 | 0.0042 | 0.0059 | 0.0086 | 0.0114 | 89% |
| Y–Br | 2.778 | 1 | 0.0022 | 0.0026 | 0.0040 | 0.0056 | 0.0081 | 0.0106 | 88% |
| Y–Br | 2.778 | 1 | 0.0022 | 0.0027 | 0.0041 | 0.0058 | 0.0084 | 0.0111 | 90% |
| Y–Br | 2.779 | 1 | 0.0022 | 0.0027 | 0.0042 | 0.0059 | 0.0085 | 0.0112 | 89% |
| Y–Br | 2.780 | 1 | 0.0023 | 0.0028 | 0.0043 | 0.0061 | 0.0088 | 0.0117 | 90% |
| Y–Br | 2.781 | 1 | 0.0022 | 0.0027 | 0.0042 | 0.0059 | 0.0086 | 0.0113 | 90% |
| Y–Br | 2.781 | 1 | 0.0022 | 0.0027 | 0.0041 | 0.0058 | 0.0084 | 0.0111 | 90% |
| Y–Br | 2.782 | 1 | 0.0022 | 0.0027 | 0.0042 | 0.0059 | 0.0085 | 0.0113 | 89% |
| Y–Br | 2.785 | 1 | 0.0022 | 0.0027 | 0.0042 | 0.0059 | 0.0086 | 0.0114 | 90% |
| Y–Br | 2.786 | 1 | 0.0023 | 0.0028 | 0.0042 | 0.0060 | 0.0087 | 0.0115 | 90% |
| Y–Br | 2.787 | 1 | 0.0023 | 0.0028 | 0.0043 | 0.0061 | 0.0089 | 0.0118 | 89% |
| Y–Br | 2.790 | 1 | 0.0023 | 0.0028 | 0.0042 | 0.0060 | 0.0087 | 0.0115 | 89% |
| Y–Br | 2.790 | 1 | 0.0023 | 0.0028 | 0.0044 | 0.0062 | 0.0090 | 0.0119 | 90% |
| Y–Br | 2.791 | 1 | 0.0023 | 0.0028 | 0.0043 | 0.0061 | 0.0089 | 0.0117 | 90% |
| Y–Br | 2.791 | 1 | 0.0023 | 0.0028 | 0.0043 | 0.0060 | 0.0088 | 0.0116 | 89% |
| Y–Br | 2.792 | 1 | 0.0023 | 0.0028 | 0.0043 | 0.0061 | 0.0088 | 0.0117 | 89% |
| Y–Br | 2.793 | 1 | 0.0022 | 0.0028 | 0.0043 | 0.0060 | 0.0088 | 0.0116 | 89% |
| Y–Br | 2.794 | 1 | 0.0022 | 0.0027 | 0.0041 | 0.0058 | 0.0084 | 0.0110 | 90% |
| Y–Br | 2.794 | 1 | 0.0023 | 0.0029 | 0.0044 | 0.0063 | 0.0092 | 0.0121 | 89% |
| Y–Br | 2.796 | 1 | 0.0023 | 0.0028 | 0.0044 | 0.0062 | 0.0091 | 0.0120 | 89% |
| Y–Br | 2.797 | 1 | 0.0022 | 0.0027 | 0.0042 | 0.0059 | 0.0086 | 0.0113 | 86% |
| Y–Br | 2.797 | 1 | 0.0023 | 0.0028 | 0.0043 | 0.0061 | 0.0089 | 0.0117 | 88% |
| Y–Br | 2.800 | 1 | 0.0023 | 0.0028 | 0.0044 | 0.0063 | 0.0092 | 0.0121 | 88% |
| Y–Br | 2.800 | 1 | 0.0023 | 0.0028 | 0.0043 | 0.0061 | 0.0089 | 0.0118 | 88% |
| Y–Br | 2.801 | 1 | 0.0023 | 0.0028 | 0.0043 | 0.0061 | 0.0089 | 0.0118 | 88% |
| Y–Br | 2.804 | 1 | 0.0023 | 0.0028 | 0.0044 | 0.0063 | 0.0091 | 0.0120 | 87% |
| Y–Br | 2.806 | 1 | 0.0023 | 0.0028 | 0.0044 | 0.0062 | 0.0090 | 0.0119 | 87% |
| Y–Br | 2.808 | 1 | 0.0022 | 0.0027 | 0.0042 | 0.0060 | 0.0087 | 0.0115 | 89% |
| Y–Br | 2.810 | 1 | 0.0024 | 0.0029 | 0.0046 | 0.0065 | 0.0095 | 0.0126 | 89% |
| Y–Br | 2.810 | 1 | 0.0024 | 0.0030 | 0.0047 | 0.0066 | 0.0097 | 0.0128 | 89% |
| Y–Br | 2.812 | 1 | 0.0024 | 0.0029 | 0.0046 | 0.0065 | 0.0095 | 0.0126 | 88% |
| Y–Br | 2.815 | 1 | 0.0023 | 0.0029 | 0.0045 | 0.0064 | 0.0093 | 0.0123 | 86% |
| Y–Br | 2.816 | 1 | 0.0024 | 0.0030 | 0.0047 | 0.0067 | 0.0097 | 0.0129 | 89% |
| Y–Br | 2.816 | 1 | 0.0023 | 0.0029 | 0.0046 | 0.0065 | 0.0095 | 0.0126 | 87% |
| Y–Br | 2.820 | 1 | 0.0024 | 0.0031 | 0.0049 | 0.0069 | 0.0101 | 0.0134 | 88% |
| Y–Br | 2.821 | 1 | 0.0023 | 0.0029 | 0.0046 | 0.0065 | 0.0095 | 0.0125 | 90% |
| Y–Br | 2.822 | 1 | 0.0024 | 0.0030 | 0.0047 | 0.0067 | 0.0098 | 0.0130 | 88% |
| Y–Br | 2.827 | 1 | 0.0024 | 0.0031 | 0.0048 | 0.0069 | 0.0100 | 0.0133 | 87% |
| Y–Br | 2.827 | 1 | 0.0025 | 0.0031 | 0.0050 | 0.0071 | 0.0104 | 0.0137 | 88% |
| Y–Br | 2.829 | 1 | 0.0024 | 0.0031 | 0.0049 | 0.0069 | 0.0101 | 0.0134 | 87% |
| Y–Br | 2.829 | 1 | 0.0024 | 0.0031 | 0.0049 | 0.0069 | 0.0101 | 0.0134 | 89% |
| Y–Br | 2.833 | 1 | 0.0025 | 0.0031 | 0.0049 | 0.0070 | 0.0103 | 0.0136 | 87% |
| Y–Br | 2.833 | 1 | 0.0023 | 0.0030 | 0.0047 | 0.0066 | 0.0097 | 0.0128 | 88% |
| Y–Br | 2.834 | 1 | 0.0025 | 0.0033 | 0.0053 | 0.0075 | 0.0110 | 0.0146 | 86% |
| Y–Br | 2.835 | 1 | 0.0025 | 0.0031 | 0.0050 | 0.0071 | 0.0104 | 0.0137 | 88% |
| Y–Br | 2.836 | 1 | 0.0025 | 0.0032 | 0.0051 | 0.0073 | 0.0107 | 0.0141 | 86% |
| Y–Br | 2.837 | 1 | 0.0024 | 0.0030 | 0.0048 | 0.0068 | 0.0100 | 0.0132 | 85% |
| Y–Br | 2.840 | 1 | 0.0024 | 0.0031 | 0.0049 | 0.0070 | 0.0102 | 0.0135 | 88% |
| Y–Br | 2.846 | 1 | 0.0025 | 0.0033 | 0.0053 | 0.0075 | 0.0110 | 0.0146 | 84% |
| Y–Br | 2.848 | 1 | 0.0025 | 0.0033 | 0.0052 | 0.0075 | 0.0110 | 0.0145 | 88% |
| Y–Br | 2.851 | 1 | 0.0025 | 0.0032 | 0.0051 | 0.0073 | 0.0106 | 0.0141 | 88% |
| Y–Br | 2.856 | 1 | 0.0025 | 0.0034 | 0.0054 | 0.0078 | 0.0114 | 0.0151 | 85% |
| Ag–Br | 2.670 | 1 | 0.0029 | 0.0042 | 0.0072 | 0.0104 | 0.0153 | 0.0204 | 85% |
| Ag–Br | 2.672 | 1 | 0.0029 | 0.0044 | 0.0076 | 0.0110 | 0.0162 | 0.0215 | 88% |
| Ag–Br | 2.732 | 1 | 0.0035 | 0.0061 | 0.0109 | 0.0160 | 0.0238 | 0.0316 | 80% |
| Ag–Br | 2.783 | 1 | 0.0041 | 0.0081 | 0.0150 | 0.0222 | 0.0330 | 0.0439 | 82% |
| Ag–Br | 2.786 | 1 | 0.0041 | 0.0079 | 0.0145 | 0.0213 | 0.0317 | 0.0422 | 83% |
| Ag–Br | 2.855 | 1 | 0.0046 | 0.0095 | 0.0178 | 0.0263 | 0.0393 | 0.0523 | 72% |
| Ag–Br | 2.914 | 1 | 0.0057 | 0.0146 | 0.0279 | 0.0415 | 0.0620 | 0.0825 | 62% |
| Ag–Br | 3.018 | 1 | 0.0082 | 0.0255 | 0.0498 | 0.0743 | 0.1112 | 0.1481 | 35% |
| Au–Br | 2.408 | 1 | 0.0013 | 0.0015 | 0.0020 | 0.0028 | 0.0040 | 0.0052 | 96% |
| Au–Br | 2.410 | 1 | 0.0013 | 0.0015 | 0.0021 | 0.0028 | 0.0040 | 0.0053 | 96% |
| Au–Br | 2.412 | 1 | 0.0013 | 0.0015 | 0.0021 | 0.0028 | 0.0041 | 0.0053 | 95% |
| Au–Br | 2.419 | 1 | 0.0013 | 0.0015 | 0.0021 | 0.0029 | 0.0042 | 0.0055 | 96% |
| Ag–Au | 2.831 | 1 | 0.0026 | 0.0050 | 0.0091 | 0.0135 | 0.0201 | 0.0267 | 80% |

Where a shell is narrow, a measurement sees its thermal σ² and the static variance of its lengths added together. By kind, and split at any gap of over 0.2 Å, these are:

| Pair | Contacts in the primitive cell | Mean length (Å) | Static variance (Å²) | Thermal σ² at 20 K (Å²) | At 300 K | Range of lengths (Å) | Range of σ² at 300 K |
| --- | --- | --- | --- | --- | --- | --- | --- |
| K–Br | 14 | 3.316 | 0.0489 | 0.0070 | 0.0429 | 3.063 to 3.833 | 0.0124 to 0.1928 |
| Y–Br | 72 | 2.791 | 0.0014 | 0.0023 | 0.0061 | 2.653 to 2.856 | 0.0037 to 0.0078 |
| Ag–Br | 8 | 2.804 | 0.0127 | 0.0045 | 0.0279 | 2.670 to 3.018 | 0.0104 to 0.0743 |
| Au–Br | 4 | 2.412 | 0.0000 | 0.0013 | 0.0028 | 2.408 to 2.419 | 0.0028 to 0.0029 |
| Ag–Au | 1 | 2.831 | 0.0000 | 0.0026 | 0.0135 | 2.831 to 2.831 | 0.0135 to 0.0135 |

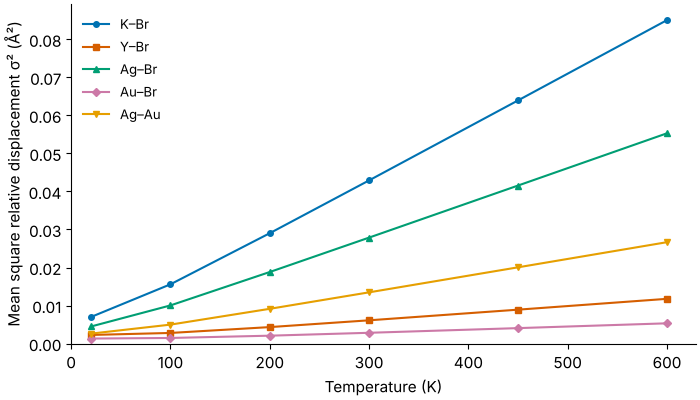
The mean σ² of each kind of near contact in F2-6. A stiff bond has a small value that rises slowly.

#### Pair distribution

Every pair within 13.5 Å adds a Gaussian of variance σ² at its distance. With ρᵢⱼ(r) the pairs of two elements per Å and per atom, each counted from both of its atoms, ρ the atoms per Å³ and w an element's weight, G(r) = Σ wᵢ·wⱼ·ρᵢⱼ(r)/(⟨w⟩²·r) − 4πr·ρ. Here ρ = 1/33.549. For X-rays w is taken as the atomic number, and for neutrons it is the natural element's scattering length in pymatgen's table. At 300 K, in 1/Å²:

| r (Å) | X-rays | neutrons |
| --- | --- | --- |
| 1.20 | −0.45 | −0.45 |
| 1.30 | −0.49 | −0.49 |
| 1.40 | −0.52 | −0.52 |
| 1.50 | −0.56 | −0.56 |
| 1.60 | −0.60 | −0.60 |
| 1.70 | −0.64 | −0.64 |
| 1.80 | −0.67 | −0.67 |
| 1.90 | −0.71 | −0.71 |
| 2.00 | −0.75 | −0.75 |
| 2.10 | −0.79 | −0.79 |
| 2.20 | −0.82 | −0.82 |
| 2.30 | −0.76 | −0.81 |
| 2.40 | −0.08 | −0.45 |
| 2.50 | −0.65 | −0.76 |
| 2.60 | −0.39 | −0.41 |
| 2.70 | 1.66 | 1.82 |
| 2.80 | 3.23 | 3.56 |
| 2.90 | 0.95 | 1.01 |
| 3.00 | −0.60 | −0.68 |
| 3.10 | −0.82 | −0.91 |
| 3.20 | −0.83 | −0.93 |
| 3.30 | −0.80 | −0.92 |
| 3.40 | −0.70 | −0.84 |
| 3.50 | −0.46 | −0.61 |
| 3.60 | −0.01 | −0.13 |
| 3.70 | 0.63 | 0.59 |
| 3.80 | 1.15 | 1.21 |
| 3.90 | 1.38 | 1.51 |
| 4.00 | 1.47 | 1.66 |
| 4.10 | 1.35 | 1.56 |
| 4.20 | 0.81 | 0.97 |
| 4.30 | 0.14 | 0.22 |
| 4.40 | −0.33 | −0.30 |
| 4.50 | −0.57 | −0.56 |
| 4.60 | −0.66 | −0.66 |
| 4.70 | −0.62 | −0.62 |
| 4.80 | −0.50 | −0.48 |
| 4.90 | −0.45 | −0.44 |
| 5.00 | −0.45 | −0.46 |
| 5.10 | −0.51 | −0.54 |
| 5.20 | −0.62 | −0.70 |
| 5.30 | −0.73 | −0.84 |
| 5.40 | −0.67 | −0.78 |
| 5.50 | −0.37 | −0.45 |
| 5.60 | −0.32 | −0.39 |
| 5.70 | −0.67 | −0.75 |
| 5.80 | −0.85 | −0.95 |
| 5.90 | −0.76 | −0.84 |
| 6.00 | −0.51 | −0.57 |
| 6.10 | −0.12 | −0.15 |
| 6.20 | 0.36 | 0.38 |
| 6.30 | 0.79 | 0.86 |
| 6.40 | 1.00 | 1.12 |
| 6.50 | 1.00 | 1.12 |
| 6.60 | 0.91 | 1.04 |
| 6.70 | 0.90 | 1.02 |
| 6.80 | 0.96 | 1.09 |
| 6.90 | 1.01 | 1.14 |
| 7.00 | 0.96 | 1.08 |
| 7.10 | 0.75 | 0.85 |
| 7.20 | 0.41 | 0.46 |
| 7.30 | 0.00 | 0.00 |
| 7.40 | −0.39 | −0.43 |
| 7.50 | −0.69 | −0.77 |
| 7.60 | −0.88 | −0.97 |
| 7.70 | −0.96 | −1.06 |
| 7.80 | −0.96 | −1.04 |
| 7.90 | −0.89 | −0.96 |
| 8.00 | −0.77 | −0.83 |

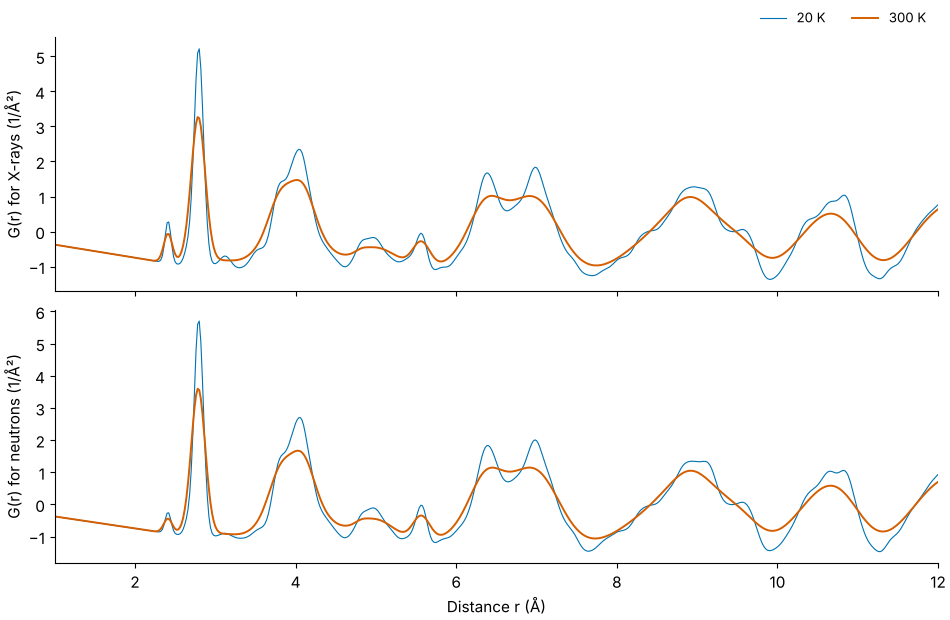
The reduced pair distribution function of F2-6 at 20 and 300 K, weighted for X-rays and for neutrons. The peaks' widths come from harmonic vibration alone, with no instrument's blur.

#### Kinetic energies and isotopes

An atom's kinetic energy K is half of its share of every mode's energy, and its mean force constant is its mass times its mean square angular frequency. K exceeds the classical 3kT/2 by an amount that, when hot, goes as the force constant over the mass, so among one element's sites the stiffest draws the heavy isotopes most. Modes too soft to count elsewhere are given their classical energy here. For a nominal isotope one unit heavier than the element's mean mass m, whether or not it has one, ln β = (K/kT − 3/2)/(m + 1), to first order in the mass. For the first site below at 300 K that is (39.978/25.852 − 1.5)/(39.10 + 1) = 1.16×10⁻³. Between two phases at equilibrium the difference of their 1000 ln β is the vibrational part of the fractionation, per thousand. In the heaviest elements the nucleus's size matters more.

| Element | Atoms | Nearest neighbour (Å) | K at 20 K (meV) | K at 300 K | K at 600 K | Force constant (N/m) | 1000 ln β at 300 K | At 600 K |
| --- | --- | --- | --- | --- | --- | --- | --- | --- |
| K | 1 | 3.063 | 11.074 | 39.978 | 78.160 | 38 | 1.16 | 0.29 |
| K | 1 | 3.086 | 11.411 | 40.067 | 78.205 | 40 | 1.24 | 0.31 |
| Br | 1 | 2.410 | 11.226 | 40.245 | 78.298 | 94 | 0.70 | 0.18 |
| Br | 1 | 2.653 | 8.632 | 39.694 | 78.019 | 59 | 0.44 | 0.11 |
| Br | 1 | 2.408 | 11.388 | 40.294 | 78.323 | 98 | 0.72 | 0.18 |
| Br | 1 | 2.419 | 10.878 | 40.165 | 78.257 | 89 | 0.66 | 0.17 |
| Br | 1 | 2.791 | 9.614 | 39.758 | 78.049 | 63 | 0.47 | 0.12 |
| Br | 1 | 2.836 | 9.942 | 39.760 | 78.050 | 63 | 0.47 | 0.12 |
| Br | 1 | 2.793 | 10.831 | 39.959 | 78.151 | 76 | 0.56 | 0.14 |
| Br | 1 | 2.765 | 9.685 | 39.792 | 78.067 | 65 | 0.48 | 0.12 |
| Br | 1 | 2.776 | 10.127 | 39.856 | 78.099 | 69 | 0.52 | 0.13 |
| Br | 1 | 2.778 | 9.823 | 39.816 | 78.079 | 66 | 0.50 | 0.12 |
| Br | 1 | 2.776 | 9.614 | 39.766 | 78.054 | 63 | 0.47 | 0.12 |
| Br | 1 | 2.797 | 9.872 | 39.789 | 78.065 | 65 | 0.48 | 0.12 |
| Br | 1 | 2.782 | 9.640 | 39.784 | 78.063 | 64 | 0.48 | 0.12 |
| Br | 1 | 2.763 | 9.797 | 39.836 | 78.090 | 68 | 0.51 | 0.13 |
| Br | 1 | 2.670 | 9.030 | 39.651 | 77.996 | 56 | 0.42 | 0.11 |
| Br | 1 | 2.739 | 9.162 | 39.669 | 78.005 | 57 | 0.43 | 0.11 |
| Br | 1 | 2.656 | 9.079 | 39.779 | 78.062 | 64 | 0.48 | 0.12 |
| Br | 1 | 2.726 | 9.351 | 39.710 | 78.025 | 60 | 0.45 | 0.11 |
| Br | 1 | 2.755 | 9.733 | 39.800 | 78.071 | 65 | 0.49 | 0.12 |
| Br | 1 | 2.755 | 10.000 | 39.865 | 78.104 | 70 | 0.52 | 0.13 |
| Br | 1 | 2.774 | 9.882 | 39.828 | 78.085 | 67 | 0.50 | 0.13 |
| Br | 1 | 2.790 | 9.624 | 39.773 | 78.057 | 64 | 0.48 | 0.12 |
| Br | 1 | 2.834 | 9.708 | 39.733 | 78.036 | 61 | 0.46 | 0.11 |
| Br | 1 | 2.787 | 9.795 | 39.788 | 78.065 | 65 | 0.48 | 0.12 |
| Br | 1 | 2.781 | 9.814 | 39.801 | 78.071 | 65 | 0.49 | 0.12 |
| Br | 1 | 2.804 | 9.920 | 39.785 | 78.063 | 64 | 0.48 | 0.12 |
| Br | 1 | 2.781 | 9.390 | 39.726 | 78.033 | 61 | 0.45 | 0.11 |
| Br | 1 | 2.780 | 9.752 | 39.814 | 78.078 | 66 | 0.50 | 0.12 |
| Br | 1 | 2.672 | 9.389 | 39.712 | 78.026 | 60 | 0.45 | 0.11 |
| Br | 1 | 2.412 | 11.262 | 40.232 | 78.291 | 94 | 0.70 | 0.18 |
| Br | 1 | 2.732 | 9.876 | 39.789 | 78.065 | 65 | 0.48 | 0.12 |
| Br | 1 | 2.749 | 9.348 | 39.685 | 78.012 | 58 | 0.43 | 0.11 |
| Br | 1 | 2.746 | 9.720 | 39.791 | 78.067 | 65 | 0.48 | 0.12 |
| Br | 1 | 2.778 | 9.962 | 39.822 | 78.082 | 67 | 0.50 | 0.13 |
| Br | 1 | 2.800 | 10.471 | 39.876 | 78.109 | 70 | 0.52 | 0.13 |
| Br | 1 | 2.756 | 9.856 | 39.823 | 78.082 | 67 | 0.50 | 0.13 |
| Br | 1 | 2.774 | 9.779 | 39.804 | 78.073 | 66 | 0.49 | 0.12 |
| Br | 1 | 2.743 | 10.022 | 39.860 | 78.102 | 69 | 0.52 | 0.13 |
| Br | 1 | 2.779 | 9.567 | 39.758 | 78.050 | 63 | 0.47 | 0.12 |
| Br | 1 | 2.778 | 9.869 | 39.827 | 78.085 | 67 | 0.50 | 0.13 |
| Br | 1 | 2.794 | 9.342 | 39.715 | 78.028 | 60 | 0.45 | 0.11 |
| Br | 1 | 2.778 | 9.717 | 39.805 | 78.074 | 66 | 0.49 | 0.12 |
| Y | 1 | 2.726 | 14.235 | 40.881 | 78.620 | 151 | 0.90 | 0.23 |
| Y | 1 | 2.738 | 14.039 | 40.831 | 78.595 | 147 | 0.88 | 0.22 |
| Y | 1 | 2.765 | 14.159 | 40.852 | 78.605 | 149 | 0.89 | 0.23 |
| Y | 1 | 2.755 | 14.136 | 40.859 | 78.609 | 149 | 0.90 | 0.23 |
| Y | 1 | 2.749 | 13.900 | 40.793 | 78.576 | 144 | 0.87 | 0.22 |
| Y | 1 | 2.755 | 13.752 | 40.745 | 78.551 | 141 | 0.85 | 0.21 |
| Y | 1 | 2.776 | 14.001 | 40.813 | 78.585 | 146 | 0.88 | 0.22 |
| Y | 1 | 2.746 | 14.177 | 40.864 | 78.612 | 149 | 0.90 | 0.23 |
| Y | 1 | 2.653 | 14.324 | 40.932 | 78.647 | 154 | 0.93 | 0.23 |
| Y | 1 | 2.656 | 14.476 | 40.962 | 78.662 | 157 | 0.94 | 0.24 |
| Y | 1 | 2.756 | 14.329 | 40.903 | 78.632 | 152 | 0.91 | 0.23 |
| Y | 1 | 2.743 | 14.212 | 40.869 | 78.614 | 150 | 0.90 | 0.23 |
| Ag | 1 | 2.670 | 6.209 | 39.199 | 77.767 | 36 | 0.15 | 0.04 |
| Ag | 1 | 2.672 | 6.313 | 39.216 | 77.776 | 38 | 0.16 | 0.04 |
| Au | 1 | 2.410 | 6.792 | 39.495 | 77.919 | 114 | 0.14 | 0.04 |
| Au | 1 | 2.408 | 7.444 | 39.579 | 77.962 | 127 | 0.16 | 0.04 |

### Limits

As a test, six supercells were drawn from the harmonic phonons' own distribution of displacements, with zero-point motion. This is the rms force that the harmonic constants miss in them, as a share of the whole, at the first of 100, 300 and 600 K where it passes 40%. The test's supercell is smaller than the phonons', and has harmonic constants of its own. A large share need not shift an element's mean frequency much.

| T (K) | All atoms of F2-6 | K | Br | Y | Ag | Au |
| --- | --- | --- | --- | --- | --- | --- |
| 300 | 38% | 46% | 38% | 28% | 79% | 40% |
| 600 | 44% | 60% | 43% | 38% | 67% | 61% |

The motion is harmonic, so the peaks are symmetric. These values have no error bar of their own. For these phonons DFT's structure of F2-6 was relaxed afresh in the learned potential, which changed it by 0.1% in volume and up to 0.31 Å in an atom's place. The phonons are those of the result, which can differ from the search's structure too. With the force constants interpolated between the supercell's own wave vectors, F2-6 has imaginary modes down to 0.14i THz, which are left out of any sum that meets them. At q = (−1/18, 1/9, −1/18) in the conventional cell's reciprocal axes, interpolation gives 0.14i THz, and a supercell that holds that wave vector gives 0.10 THz. So that mode is an artefact of the interpolation. In F2-6 44% of the rms force at 600 K isn't harmonic, so its values at that temperature and above are rough. For Ag in F2-6 79% of the rms force isn't harmonic at 300 K, so that element's motion is rough from there. No separate long-range electric term is added to the phonons, so the splitting of longitudinal from transverse optical modes is missing at Γ and rough near it. The K–Br shell has no clear end, as the next distance after 3.833 Å is 4.224 Å.

## Optical properties of KY6AgAuBr21 in polymorph F2-6

It is one ordered structure, in space group P1.

#### Set-up

The cell has 60 atoms, and these vectors in Å, which fix the axes x, y and z and all fractional coordinates: a₁ = (10.8567, -0.0420, 0.0177); a₂ = (3.0765, 11.8638, 0.0290); a₃ = (1.6929, 1.6602, 15.6103). The ground state is that of r²SCAN+rVV10 in VASP, at 600 eV on a 2×2×1 mesh, with 520 valence electrons.

```
       N       E                     dE             d eps       ncg     rms          rms(c)
DAV:   1    -0.105401797736E+04   -0.10540E+04   -0.11765E+01  3330   0.103E+01    0.581E+00
DAV:   2    -0.105387513043E+04    0.14285E+00   -0.10346E+00  4260   0.362E+00    0.318E+00
DAV:   3    -0.105383995696E+04    0.35173E-01   -0.42019E-01  4095   0.203E+00    0.275E+00
DAV:   4    -0.105384216249E+04   -0.22055E-02   -0.48736E-02  4020   0.595E-01    0.273E+00
DAV:   5    -0.105384062520E+04    0.15373E-02   -0.17644E-02  3915   0.136E+00    0.159E+00
DAV:   6    -0.105384630720E+04   -0.56820E-02   -0.50551E-02  4275   0.110E+00    0.161E+00
DAV:   7    -0.105383832077E+04    0.79864E-02   -0.17075E-02  3825   0.129E+00    0.986E-01
DAV:   8    -0.105383860562E+04   -0.28485E-03   -0.16921E-02  4470   0.417E-01    0.520E-01
DAV:   9    -0.105383889302E+04   -0.28740E-03   -0.68881E-04  4020   0.167E-01    0.433E-01
DAV:  10    -0.105383874778E+04    0.14524E-03   -0.54291E-04  3255   0.235E-01    0.854E-02
DAV:  11    -0.105383880700E+04   -0.59219E-04   -0.11243E-03  4425   0.188E-01    0.129E-01
DAV:  12    -0.105383881468E+04   -0.76792E-05   -0.19035E-04  3135   0.383E-02    0.110E-01
DAV:  13    -0.105383878805E+04    0.26632E-04   -0.13236E-05  1905   0.372E-02    0.518E-02
DAV:  14    -0.105383876572E+04    0.22329E-04   -0.42641E-05  2100   0.568E-02    0.111E-02
DAV:  15    -0.105383877388E+04   -0.81662E-05   -0.85601E-05  2610   0.292E-02
   1 F= -.10538388E+04 E0= -.10538388E+04  d E =-.253332E-18
```

Its density was then held while many empty bands were found on other meshes. ε₂ is the sum of the squared dipoles of all the vertical transitions at each energy, broadened by Gaussians of 0.1 eV, since tetrahedra need too much memory in so large a cell. This treats electrons and holes as independent, so it has no excitons, no local fields and no transitions that need a phonon. These are the optical run's main settings.

```
ENCUT = 600
NBANDS = 803
ISMEAR = 0
SIGMA = 0.1
METAGGA = R2SCAN
LUSE_VDW = True
BPARAM = 11.95
CPARAM = 0.0093
ICHARG = 11
LOPTICS = True
OMEGAMAX = 120
NEDOS = 12001
CSHIFT = 1e-06
```

#### Convergence

On the 2×1×1 mesh VASP's real part begins with the static tensor:

```
  frequency dependent      REAL DIELECTRIC FUNCTION (independent particle, no local field effects) density-density
     E(ev)        X           Y           Z
    0.000000    3.755256    3.721829    3.765369
```

On the 3×2×2 mesh VASP's real part begins with the static tensor:

```
  frequency dependent      REAL DIELECTRIC FUNCTION (independent particle, no local field effects) density-density
     E(ev)        X           Y           Z
    0.000000    3.751654    3.708060    3.759253
```

| Mesh | Distinct points | Bands | Complete to (eV) | Least direct gap (eV) | ε₁(0) along x | Along y | Along z | Mean |
| --- | --- | --- | --- | --- | --- | --- | --- | --- |
| 2×1×1 | 2 | 840 | 24.17 | 3.211 | 3.755 | 3.722 | 3.765 | 3.747 |
| 3×2×2 | 8 | 840 | 24.1 | 3.184 | 3.751 | 3.708 | 3.759 | 3.739 |

A run is complete up to its top band's lowest level, measured from the valence top. VASP rounds the number of bands up to suit its processors, so two meshes can have unlike numbers. The finer mesh is the one used from here on. As a check, the static limit was also summed directly from the dipoles at the mesh's points, as ε = 1 + (8π e²/V) Σ w r²/ΔE, where r² is the squared dipole as a mean over x, y and z, with e² = 14.400 eV Å, V = 2011.87 Å³ and w each point's weight with its spins. That gives 3.739, against 3.740 from VASP. Up to 22 eV, where both runs are complete, this sum is 3.659 on the coarser mesh and 3.651 on the finer. The table shows how this sum and the oscillator strengths build up with the transitions' energy.

| Up to (eV) | ε₁(0) so far | Electrons' worth of strength |
| --- | --- | --- |
| 4 | 1.035 | 0.67 |
| 5 | 1.251 | 7.52 |
| 6 | 1.705 | 27.32 |
| 7 | 2.002 | 45.87 |
| 8 | 2.411 | 79.10 |
| 9 | 2.691 | 108.61 |
| 10 | 2.887 | 134.26 |
| 11 | 3.045 | 159.76 |
| 12 | 3.188 | 187.23 |
| 14 | 3.409 | 241.11 |
| 16 | 3.513 | 274.88 |
| 18 | 3.579 | 302.33 |
| 20 | 3.625 | 326.24 |
| 22 | 3.651 | 343.33 |
| 24 | 3.668 | 356.46 |
| 26 | 3.678 | 364.74 |
| 28 | 3.712 | 400.95 |
| 30 | 3.728 | 420.76 |
| all | 3.739 | 442.97 |

A complete set of bands would give about the cell's 520 electrons, so 77 are missing, all in transitions above 24.1 eV. One electron's strength at the energy ΔE adds (4π e² ħ²/mV)/ΔE² = 0.69 eV²/ΔE² to the static permittivity. So the permittivity here is too low, by at most 77 × 0.69/24.1² = 0.09, and by less as far as those transitions lie higher.

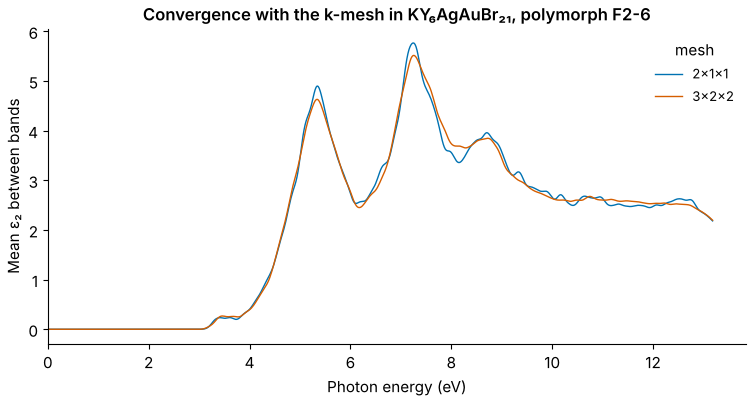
The mean ε₂ of transitions between bands on each k-mesh, as calculated, with no shift and no further smoothing.

#### The gap

The band edges were sought on the finer mesh and in a further run at the held density, at Γ and at the band edges' own points. These are VASP's levels in eV round the gap, where the edges and the least direct gap lie.

```
 k-point     2 :       0.5000    0.0000    0.0000
  band No.  band energies     occupation
    259      -0.1131      2.00000
    260      -0.0480      2.00000
    261       3.1948      0.00000
    262       3.2772      0.00000
 k-point     1 :       0.0000    0.5000    0.5000
  band No.  band energies     occupation
    259      -0.1028      2.00000
    260      -0.0654      2.00000
    261       3.1191      0.00000
    262       3.3463      0.00000
```

So r²SCAN+rVV10 has the valence top at (0.5, 0, 0) and the conduction bottom at (0, 0.5, 0.5), and its gap is 3.1191 − (-0.0480) = 3.167 eV. The least direct gap is 3.184 eV, at (0, 0.5, 0.5).

A semilocal functional tends to make gaps too narrow, so the levels were calculated again in the hybrid HSE06. A gap needs fewer k-points than a spectrum does. It was run at 500 eV on a 2×1×1 mesh, with the band edges' own points added at no weight where the mesh lacks them. r²SCAN was run first with the same settings and no rVV10, to give the starting orbitals and a gap to compare with.

```
 k-point     2 :       0.5000    0.0000    0.0000
  band No.  band energies     occupation
    259      -0.1062      2.00000
    260      -0.0396      2.00000
    261       3.2208      0.00000
    262       3.3048      0.00000
 k-point     3 :       0.0000    0.5000    0.5000
  band No.  band energies     occupation
    259      -0.0961      2.00000
    260      -0.0569      2.00000
    261       3.1470      0.00000
    262       3.3739      0.00000
```

Its gap is 3.1470 − (-0.0396) = 3.187 eV, and its least direct gap among these few points 3.204 eV. The hybrid then took these settings and cycles.

```
ENCUT = 500
NBANDS = 320
GGA = PE
LHFCALC = True
HFSCREEN = 0.20787
PRECFOCK = Fast
```

```
       N       E                     dE             d eps       ncg     rms          rms(c)
DAV:   1    -0.301213279710E+03   -0.30121E+03   -0.77311E+00  2528   0.128E+01    0.749E+00
DAV:   2    -0.301323812824E+03   -0.11053E+00   -0.83632E-01  2992   0.228E+00    0.618E+00
DAV:   3    -0.301319419447E+03    0.43934E-02   -0.45436E-02  3488   0.942E-01    0.459E+00
DAV:   4    -0.301312183201E+03    0.72362E-02   -0.15448E-02  2816   0.738E-01    0.325E+00
DAV:   5    -0.301310539078E+03    0.16441E-02   -0.99942E-03  2160   0.434E-01    0.238E+00
DAV:   6    -0.301310559938E+03   -0.20860E-04   -0.69799E-03  2016   0.274E-01    0.177E+00
DAV:   7    -0.301310720967E+03   -0.16103E-03   -0.21348E-03  1392   0.205E-01
   1 F= -.30131072E+03 E0= -.30131072E+03  d E =-.884640E-25
```

These are its levels at every point that was run.

```
 k-point     1 :       0.0000    0.0000    0.0000
  band No.  band energies     occupation
    259      -0.6920      2.00000
    260      -0.5221      2.00000
    261       3.4761      0.00000
    262       3.6921      0.00000
 k-point     2 :       0.5000    0.0000    0.0000
  band No.  band energies     occupation
    259      -0.7111      2.00000
    260      -0.5109      2.00000
    261       3.5211      0.00000
    262       3.6018      0.00000
 k-point     3 :       0.0000    0.5000    0.5000
  band No.  band energies     occupation
    259      -0.6935      2.00000
    260      -0.5302      2.00000
    261       3.4218      0.00000
    262       3.6732      0.00000
```

The valence top lies at (0.5, 0, 0) and the conduction bottom at (0, 0.5, 0.5), so the gap is 3.4218 − (-0.5109) = 3.933 eV. Among these points the least direct gap is 3.952 eV, at (0, 0.5, 0.5). At the same settings the hybrid thus changes the gap by +0.746 eV. Those settings, with no rVV10, a lower cutoff and fewer points, take the gap from r²SCAN+rVV10's 3.167 to 3.187 eV, which no error bar here covers. Against the gap of the spectrum's own bands, HSE06's lies 3.9327 − 3.1671 = 0.7656 eV higher. Moving all their empty levels up by that puts their least direct gap at 3.184 + 0.766 = 3.95 eV.

For an error bar both were run again on a 1×1×1 mesh. First r²SCAN, then HSE06:

```
 k-point     2 :       0.5000    0.0000    0.0000
  band No.  band energies     occupation
    259      -0.1046      2.00000
    260      -0.0395      2.00000
    261       3.2209      0.00000
    262       3.3053      0.00000
 k-point     3 :       0.0000    0.5000    0.5000
  band No.  band energies     occupation
    259      -0.0945      2.00000
    260      -0.0567      2.00000
    261       3.1475      0.00000
    262       3.3740      0.00000
```

```
 k-point     2 :       0.5000    0.0000    0.0000
  band No.  band energies     occupation
    259      -0.7084      2.00000
    260      -0.5085      2.00000
    261       3.5200      0.00000
    262       3.5998      0.00000
 k-point     3 :       0.0000    0.5000    0.5000
  band No.  band energies     occupation
    259      -0.6970      2.00000
    260      -0.5312      2.00000
    261       3.4236      0.00000
    262       3.6744      0.00000
```

Here the gaps are 3.1475 − (-0.0395) = 3.187 eV and 3.4236 − (-0.5085) = 3.932 eV, so the hybrid's change is +0.745 eV. HSE06's gaps on the two meshes differ by |3.9327 − 3.9321| = 0.0006 eV.

Heavy atoms' orbitals make up part of the band edges, so r²SCAN was also run with spinors and spin–orbit coupling, self-consistently on a 1×1×1 mesh with the band edges' own points added. Without the coupling it gave edges that are already printed above. These are the edges with it, where each level holds one electron.

```
 k-point     2 :       0.5000    0.0000    0.0000
  band No.  band energies     occupation
    517      -0.0917      1.00000
    518      -0.0917      1.00000
    519       0.0359      1.00000
    520       0.0359      1.00000
    521       3.2242      0.00000
    522       3.2242      0.00000
    523       3.3088      0.00000
    524       3.3088      0.00000
 k-point     3 :       0.0000    0.5000    0.5000
  band No.  band energies     occupation
    517      -0.0820      1.00000
    518      -0.0819      1.00000
    519       0.0213      1.00000
    520       0.0213      1.00000
    521       3.1519      0.00000
    522       3.1519      0.00000
    523       3.3733      0.00000
    524       3.3733      0.00000
```

The gap goes from 3.1475 − (-0.0395) = 3.187 eV to 3.1519 − 0.0359 = 3.116 eV, a change of -0.071 eV. Added to HSE06's gap, that gives 3.86 eV. The spectrum below leaves the coupling out.

#### Which transitions are allowed

A transition's oscillator strength along an axis is f = ΔE |r|² / (ħ²/2m), with r the dipole between its two states, read from VASP's file WAVEDER. It is added up over degenerate levels, for one spin. ħ²/2m is 3.810 eV Å². Here and below, physical constants are CODATA's. V1 is the highest filled band and C1 the lowest empty one. Here a transition counts as allowed if f reaches 0.05 along some axis, as forbidden if it stays under 0.001, and as weak in between. These are the lowest at the points of the further run, among those from at most the 11 highest filled bands to at most the 7 lowest empty ones, with r²SCAN+rVV10's own energies.

At (0, 0.5, 0.5):

| ΔE (eV) | From | To | r² along x, y, z (Å²) | f along x | f along y | f along z | Kind |
| --- | --- | --- | --- | --- | --- | --- | --- |
| 3.184 | V1 (Au d 42%, Br p 35% and Ag d 15%) | C1 (Y d 61% and Br p 16%) | 0.0166, 0.0430, 0.0020 | 0.0139 | 0.0359 | 0.0016 | weak |
| 3.222 | V2 (Ag d 49% and Br p 47%) | C1 (Y d 61% and Br p 16%) | 0.0017, 0.0030, 0.0011 | 0.0014 | 0.0026 | 0.0009 | weak |
| 3.360 | V3 (Br p 54% and Ag d 44%) | C1 (Y d 61% and Br p 16%) | 0.0000, 0.0008, 0.0001 | 0.0000 | 0.0007 | 0.0001 | forbidden |
| 3.412 | V1 (Au d 42%, Br p 35% and Ag d 15%) | C2 (Y d 58% and Br p 18%) | 0.0014, 0.0150, 0.0414 | 0.0013 | 0.0134 | 0.0371 | weak |
| 3.449 | V2 (Ag d 49% and Br p 47%) | C2 (Y d 58% and Br p 18%) | 0.0003, 0.0002, 0.0007 | 0.0002 | 0.0002 | 0.0006 | forbidden |
| 3.457 | V1 (Au d 42%, Br p 35% and Ag d 15%) | C3 (Y d 79%) | 0.0099, 0.0401, 0.0055 | 0.0090 | 0.0364 | 0.0050 | weak |
| 3.488 | V1 (Au d 42%, Br p 35% and Ag d 15%) | C4 (Y d 72% and Br p 13%) | 0.0010, 0.1538, 0.0337 | 0.0009 | 0.1408 | 0.0308 | allowed |
| 3.494 | V2 (Ag d 49% and Br p 47%) | C3 (Y d 79%) | 0.0037, 0.0020, 0.0002 | 0.0034 | 0.0019 | 0.0001 | weak |
| 3.507 | V1 (Au d 42%, Br p 35% and Ag d 15%) | C5 (Y d 80%) | 0.0014, 0.0148, 0.0069 | 0.0013 | 0.0136 | 0.0063 | weak |
| 3.526 | V2 (Ag d 49% and Br p 47%) | C4 (Y d 72% and Br p 13%) | 0.0001, 0.0002, 0.0011 | 0.0001 | 0.0001 | 0.0010 | weak |
| 3.544 | V2 (Ag d 49% and Br p 47%) | C5 (Y d 80%) | 0.0373, 0.0080, 0.0117 | 0.0347 | 0.0074 | 0.0109 | weak |
| 3.553 | V1 (Au d 42%, Br p 35% and Ag d 15%) | C6 (Y d 79% and Br p 12%) | 0.0039, 0.0001, 0.0018 | 0.0036 | 0.0001 | 0.0017 | weak |

At (0.5, 0, 0):

| ΔE (eV) | From | To | r² along x, y, z (Å²) | f along x | f along y | f along z | Kind |
| --- | --- | --- | --- | --- | --- | --- | --- |
| 3.243 | V1 (Au d 41%, Br p 37% and Ag d 15%) | C1 (Y d 47% and Br p 22%) | 0.0076, 0.0079, 0.0059 | 0.0064 | 0.0067 | 0.0051 | weak |
| 3.308 | V2 (Ag d 50% and Br p 46%) | C1 (Y d 47% and Br p 22%) | 0.0003, 0.0008, 0.0016 | 0.0003 | 0.0007 | 0.0014 | weak |
| 3.325 | V1 (Au d 41%, Br p 37% and Ag d 15%) | C2 (Y d 60% and Br p 16%) | 0.0153, 0.1923, 0.0446 | 0.0134 | 0.1678 | 0.0389 | allowed |
| 3.390 | V2 (Ag d 50% and Br p 46%) | C2 (Y d 60% and Br p 16%) | 0.0001, 0.0000, 0.0090 | 0.0001 | 0.0000 | 0.0080 | weak |
| 3.425 | V1 (Au d 41%, Br p 37% and Ag d 15%) | C3 (Y d 81%) | 0.0000, 0.0346, 0.0008 | 0.0000 | 0.0311 | 0.0008 | weak |
| 3.444 | V3 (Br p 53% and Ag d 44%) | C1 (Y d 47% and Br p 22%) | 0.0014, 0.0015, 0.0007 | 0.0013 | 0.0013 | 0.0007 | weak |
| 3.477 | V1 (Au d 41%, Br p 37% and Ag d 15%) | C4 (Y d 79% and Br p 10%) | 0.0005, 0.0016, 0.0091 | 0.0004 | 0.0014 | 0.0083 | weak |
| 3.491 | V2 (Ag d 50% and Br p 46%) | C3 (Y d 81%) | 0.0023, 0.0000, 0.0002 | 0.0021 | 0.0000 | 0.0002 | weak |
| 3.522 | V1 (Au d 41%, Br p 37% and Ag d 15%) | C5 (Y d 80% and Br p 11%) | 0.0004, 0.0098, 0.0121 | 0.0004 | 0.0090 | 0.0112 | weak |
| 3.526 | V3 (Br p 53% and Ag d 44%) | C2 (Y d 60% and Br p 16%) | 0.0001, 0.0064, 0.0002 | 0.0001 | 0.0059 | 0.0002 | weak |
| 3.542 | V2 (Ag d 50% and Br p 46%) | C4 (Y d 79% and Br p 10%) | 0.0074, 0.0001, 0.0027 | 0.0069 | 0.0001 | 0.0025 | weak |
| 3.546 | V1 (Au d 41%, Br p 37% and Ag d 15%) | C6 (Y d 83%) | 0.0063, 0.0003, 0.0072 | 0.0059 | 0.0002 | 0.0067 | weak |

At Γ:

| ΔE (eV) | From | To | r² along x, y, z (Å²) | f along x | f along y | f along z | Kind |
| --- | --- | --- | --- | --- | --- | --- | --- |
| 3.211 | V1 (Au d 41%, Br p 37% and Ag d 15%) | C1 (Y d 44%, Br p 23% and Au d 11%) | 0.0068, 0.0173, 0.0081 | 0.0057 | 0.0146 | 0.0068 | weak |
| 3.256 | V2 (Ag d 49% and Br p 47%) | C1 (Y d 44%, Br p 23% and Au d 11%) | 0.0009, 0.0016, 0.0020 | 0.0008 | 0.0014 | 0.0018 | weak |
| 3.390 | V3 (Br p 54% and Ag d 44%) | C1 (Y d 44%, Br p 23% and Au d 11%) | 0.0013, 0.0002, 0.0003 | 0.0012 | 0.0002 | 0.0003 | weak |
| 3.423 | V1 (Au d 41%, Br p 37% and Ag d 15%) | C2 (Y d 65% and Br p 15%) | 0.0002, 0.0965, 0.0560 | 0.0002 | 0.0867 | 0.0503 | allowed |
| 3.463 | V1 (Au d 41%, Br p 37% and Ag d 15%) | C3 (Y d 76% and Br p 12%) | 0.0016, 0.0759, 0.0092 | 0.0014 | 0.0690 | 0.0084 | allowed |
| 3.467 | V2 (Ag d 49% and Br p 47%) | C2 (Y d 65% and Br p 15%) | 0.0004, 0.0014, 0.0000 | 0.0004 | 0.0012 | 0.0000 | weak |
| 3.490 | V1 (Au d 41%, Br p 37% and Ag d 15%) | C4 (Y d 80%) | 0.0138, 0.0148, 0.0019 | 0.0126 | 0.0136 | 0.0017 | weak |
| 3.507 | V2 (Ag d 49% and Br p 47%) | C3 (Y d 76% and Br p 12%) | 0.0003, 0.0000, 0.0005 | 0.0003 | 0.0000 | 0.0005 | forbidden |
| 3.535 | V2 (Ag d 49% and Br p 47%) | C4 (Y d 80%) | 0.0170, 0.0002, 0.0061 | 0.0158 | 0.0002 | 0.0056 | weak |
| 3.557 | V1 (Au d 41%, Br p 37% and Ag d 15%) | C5 (Y d 81% and Br p 11%) | 0.0006, 0.0007, 0.0017 | 0.0006 | 0.0007 | 0.0016 | weak |
| 3.571 | V1 (Au d 41%, Br p 37% and Ag d 15%) | C6 (Y d 77% and Br p 10%) | 0.0035, 0.0493, 0.0326 | 0.0033 | 0.0462 | 0.0305 | weak |
| 3.591 | V1 (Au d 41%, Br p 37% and Ag d 15%) | C7 (Y d 80% and Br p 12%) | 0.0023, 0.0150, 0.0003 | 0.0022 | 0.0141 | 0.0003 | weak |

The lowest transition, at (0, 0.5, 0.5), goes from Au d 42%, Br p 35% and Ag d 15% to Y d 61% and Br p 16%. It is weak, with f = 0.036 along y. The lowest allowed one at the points listed lies 0.141 eV higher, at (0.5, 0, 0).

#### The spectrum

These are rows of VASP's imaginary part, every 0.1 eV and then every 0.5, on the 3×2×2 mesh, from just under the gap, before any shift.

```
  frequency dependent IMAGINARY DIELECTRIC FUNCTION (independent particle, no local field effects) density-density
     E(ev)      X         Y         Z
    2.900000    0.000003    0.000007    0.000001
    3.000000    0.000457    0.001032    0.000160
    3.100000    0.010743    0.023282    0.004587
    3.200000    0.041144    0.103547    0.025906
    3.300000    0.043184    0.280935    0.085728
    3.400000    0.065468    0.503469    0.190420
    3.500000    0.135717    0.446642    0.207897
    3.600000    0.174203    0.378095    0.211415
    3.700000    0.174339    0.402700    0.193629
    3.800000    0.197167    0.366935    0.188479
    3.900000    0.227886    0.438475    0.296693
    4.000000    0.308907    0.491075    0.389185
    4.100000    0.470028    0.528087    0.524327
    4.200000    0.673076    0.612172    0.727773
    4.300000    0.837441    0.788000    0.892593
    4.400000    0.992671    1.052412    1.068393
    4.500000    1.309859    1.365191    1.450715
    4.600000    1.685908    1.631468    1.996296
    4.700000    1.985758    2.022186    2.461008
    4.800000    2.434329    2.534929    2.889550
    4.900000    2.966907    2.829071    3.330716
    5.000000    3.529404    3.146158    3.678502
    5.100000    4.022094    3.782922    4.084818
    5.200000    4.384815    4.152031    4.501029
    5.300000    4.694949    4.482000    4.616026
    5.400000    4.819204    4.458764    4.411433
    5.500000    4.674477    4.014791    4.083192
    5.600000    4.210712    3.664522    3.885614
    5.700000    3.823683    3.315705    3.747511
    5.800000    3.479092    2.920845    3.474378
    5.900000    3.270611    2.579140    3.162673
    6.000000    3.139060    2.332399    2.838509
    6.100000    2.890932    2.122932    2.528897
    6.200000    2.772726    2.231528    2.384293
    6.300000    2.809426    2.402090    2.491003
    6.400000    2.918255    2.555250    2.612154
    6.500000    2.927613    2.827434    2.642565
    6.600000    3.026157    3.099978    2.860636
    6.700000    3.318297    3.310420    3.087116
    6.800000    3.619423    3.627150    3.579851
    6.900000    3.997184    3.990815    4.363701
    7.000000    4.651197    4.300033    4.937327
    7.100000    5.223139    4.693198    5.239169
    7.200000    5.654976    5.058993    5.623318
    7.300000    5.555556    5.285089    5.619842
    7.400000    5.102778    5.331412    5.367881
    7.500000    4.865076    5.048759    5.165792
    7.600000    4.705835    4.781365    4.899063
    7.700000    4.400064    4.455513    4.440285
    7.800000    4.163843    4.212486    4.133162
    7.900000    3.964266    3.969772    3.888041
    8.000000    3.849900    3.715212    3.675078
    8.100000    3.729319    3.746740    3.587314
    8.200000    3.706921    3.749617    3.559240
    8.300000    3.727464    3.665066    3.551871
    8.400000    3.744731    3.697088    3.671946
    8.500000    3.796819    3.770396    3.797149
    8.600000    3.803962    3.777028    3.881489
    8.700000    3.917396    3.746329    3.878035
    8.800000    3.832967    3.699278    3.899020
    8.900000    3.651853    3.606006    3.749317
    9.000000    3.376488    3.417108    3.496614
    9.100000    3.083433    3.254466    3.305680
    9.200000    2.974921    3.149119    3.229404
    9.300000    2.927189    3.032640    3.112773
    9.400000    2.943188    2.974771    2.976135
    9.500000    2.870982    2.918132    2.873209
    9.600000    2.789342    2.835818    2.823896
    9.700000    2.766751    2.749548    2.770370
    9.800000    2.774997    2.703009    2.700507
    9.900000    2.699247    2.662934    2.680706
   10.000000    2.647936    2.608081    2.640234
   10.100000    2.612428    2.593149    2.598435
   10.200000    2.577668    2.586590    2.650187
   10.300000    2.541350    2.574684    2.650062
   10.400000    2.540751    2.538658    2.667158
   10.500000    2.575096    2.576240    2.642033
   10.600000    2.599180    2.592120    2.623954
   10.700000    2.678756    2.637554    2.667172
   10.800000    2.682746    2.685739    2.611825
   10.900000    2.639557    2.684299    2.521004
   11.000000    2.613366    2.686698    2.501649
   11.100000    2.594073    2.712284    2.512864
   11.200000    2.558283    2.717698    2.559485
   11.300000    2.549234    2.626060    2.572177
   11.400000    2.562086    2.640650    2.538070
   11.500000    2.549687    2.676645    2.532080
   11.600000    2.506251    2.701871    2.515041
   11.700000    2.526412    2.657104    2.516043
   11.800000    2.552547    2.589157    2.500608
   11.900000    2.560245    2.575645    2.470304
   12.000000    2.570817    2.581546    2.446256
   12.100000    2.539742    2.580312    2.474510
   12.200000    2.550585    2.591597    2.468543
   12.300000    2.520186    2.588968    2.466994
   12.400000    2.509472    2.581599    2.485662
   12.500000    2.518776    2.574011    2.471207
   12.600000    2.537343    2.543941    2.466955
   12.700000    2.520560    2.571071    2.431030
   12.800000    2.454775    2.546383    2.381670
   12.900000    2.402436    2.443912    2.374142
   13.000000    2.323490    2.391134    2.324431
   13.100000    2.228725    2.334522    2.243463
   13.500000    1.954409    1.949406    1.994143
   14.000000    1.681977    1.664514    1.653069
   14.500000    1.387992    1.348759    1.383159
   15.000000    1.161245    1.177907    1.175795
   15.500000    1.040910    1.057681    1.038388
   16.000000    0.962339    0.965968    0.972526
   16.500000    0.915943    0.912672    0.917387
   17.000000    0.846697    0.855399    0.881164
   17.500000    0.810889    0.808298    0.821287
   18.000000    0.847114    0.826452    0.814292
   18.500000    0.755010    0.753040    0.765920
   19.000000    0.660298    0.677063    0.674779
   19.500000    0.579795    0.603299    0.594704
   20.000000    0.520146    0.557893    0.549446
   20.500000    0.489904    0.516373    0.483092
   21.000000    0.415831    0.461256    0.405557
   21.500000    0.378761    0.386238    0.378878
   22.000000    0.360192    0.372501    0.356116
   22.500000    0.344456    0.316532    0.336694
   23.000000    0.308203    0.309458    0.305127
   23.500000    0.273692    0.289629    0.273132
   24.000000    0.257075    0.260187    0.249809
```

Every transition under 30 eV was moved up by the 0.766 eV that brings the gap to HSE06's, with its dipole kept, and ε₁ was found again. That takes the mean static permittivity from 3.74 to 3.49, with principal values from 3.44 to 3.53.

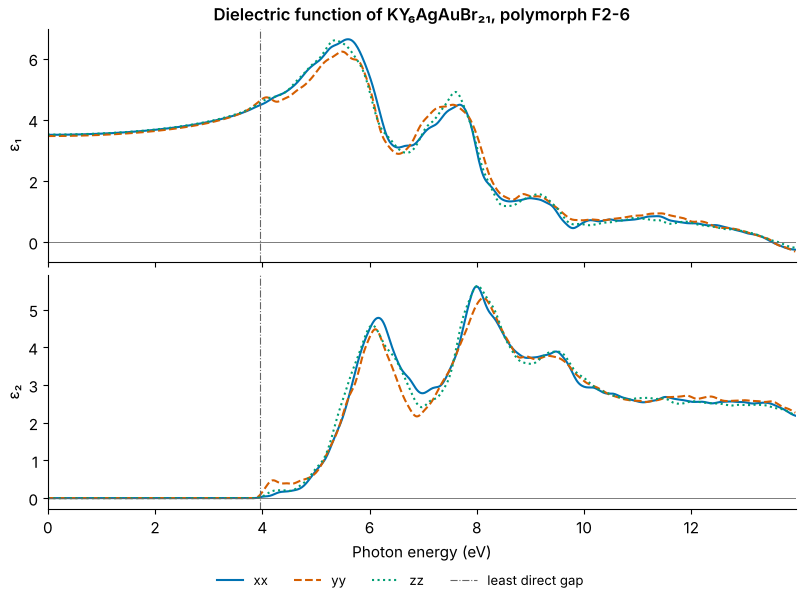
The real (top) and imaginary (bottom) diagonal parts of the dielectric tensor from independent transitions in r²SCAN+rVV10, moved up by 0.77 eV to HSE06's gap, smoothed by 0.05 eV.

The table gives the tensor that results, in the axes above, each value as a mean over 0.02 eV. The complex index is n + ik = √ε, the absorption coefficient is α = 4πk/λ, and the reflectance face on is |(√ε − 1)/(√ε + 1)|². In the table n, k and α are those of the mean of the tensor's diagonal, and R is the mean over its three principal polarisations.

| Energy (eV) | ε₁ xx | ε₁ yy | ε₁ zz | ε₁ xy | ε₁ xz | ε₁ yz | ε₂ xx | ε₂ yy | ε₂ zz | ε₂ xy | ε₂ xz | ε₂ yz | n | k | α (1/µm) | R (%) |
| --- | --- | --- | --- | --- | --- | --- | --- | --- | --- | --- | --- | --- | --- | --- | --- | --- |
| 0.0 | 3.51 | 3.47 | 3.51 | 0.03 | -0.01 | 0.02 | 0.00 | 0.00 | 0.00 | 0.00 | 0.00 | 0.00 | 1.869 | 0.000 | 0.00 | 9.2 |
| 0.5 | 3.52 | 3.48 | 3.52 | 0.03 | -0.01 | 0.02 | 0.00 | 0.00 | 0.00 | 0.00 | 0.00 | 0.00 | 1.872 | 0.000 | 0.00 | 9.2 |
| 1.0 | 3.54 | 3.50 | 3.55 | 0.03 | -0.01 | 0.02 | 0.00 | 0.00 | 0.00 | 0.00 | 0.00 | 0.00 | 1.880 | 0.000 | 0.00 | 9.3 |
| 1.5 | 3.59 | 3.55 | 3.60 | 0.04 | -0.01 | 0.02 | 0.00 | 0.00 | 0.00 | 0.00 | 0.00 | 0.00 | 1.893 | 0.000 | 0.00 | 9.5 |
| 2.0 | 3.67 | 3.63 | 3.68 | 0.04 | -0.01 | 0.02 | 0.00 | 0.00 | 0.00 | 0.00 | 0.00 | 0.00 | 1.913 | 0.000 | 0.00 | 9.8 |
| 2.5 | 3.78 | 3.74 | 3.79 | 0.04 | -0.01 | 0.03 | 0.00 | 0.00 | 0.00 | 0.00 | 0.00 | 0.00 | 1.941 | 0.000 | 0.00 | 10.2 |
| 3.0 | 3.93 | 3.90 | 3.94 | 0.05 | -0.01 | 0.04 | 0.00 | 0.00 | 0.00 | 0.00 | 0.00 | 0.00 | 1.981 | 0.000 | 0.00 | 10.8 |
| 3.1 | 3.97 | 3.94 | 3.98 | 0.05 | -0.01 | 0.04 | 0.00 | 0.00 | 0.00 | 0.00 | 0.00 | 0.00 | 1.990 | 0.000 | 0.00 | 11.0 |
| 3.2 | 4.01 | 3.98 | 4.02 | 0.06 | -0.01 | 0.04 | 0.00 | 0.00 | 0.00 | 0.00 | 0.00 | 0.00 | 2.001 | 0.000 | 0.00 | 11.1 |
| 3.3 | 4.05 | 4.03 | 4.07 | 0.06 | -0.02 | 0.05 | 0.00 | 0.00 | 0.00 | 0.00 | 0.00 | 0.00 | 2.012 | 0.000 | 0.00 | 11.3 |
| 3.4 | 4.10 | 4.08 | 4.12 | 0.06 | -0.02 | 0.05 | 0.00 | 0.00 | 0.00 | 0.00 | 0.00 | 0.00 | 2.025 | 0.000 | 0.00 | 11.5 |
| 3.5 | 4.15 | 4.14 | 4.17 | 0.06 | -0.02 | 0.06 | 0.00 | 0.00 | 0.00 | 0.00 | 0.00 | 0.00 | 2.038 | 0.000 | 0.00 | 11.7 |
| 3.6 | 4.21 | 4.21 | 4.23 | 0.07 | -0.02 | 0.07 | 0.00 | 0.00 | 0.00 | 0.00 | 0.00 | 0.00 | 2.054 | 0.000 | 0.00 | 11.9 |
| 3.7 | 4.27 | 4.29 | 4.30 | 0.07 | -0.02 | 0.08 | 0.00 | 0.00 | 0.00 | 0.00 | 0.00 | 0.00 | 2.071 | 0.000 | 0.00 | 12.2 |
| 3.8 | 4.35 | 4.40 | 4.38 | 0.07 | -0.03 | 0.10 | 0.00 | 0.00 | 0.00 | 0.00 | 0.00 | 0.00 | 2.092 | 0.000 | 0.00 | 12.5 |
| 3.9 | 4.44 | 4.54 | 4.48 | 0.08 | -0.03 | 0.14 | 0.00 | 0.00 | 0.00 | 0.00 | 0.00 | 0.00 | 2.118 | 0.000 | 0.00 | 12.9 |
| 4.0 | 4.51 | 4.69 | 4.60 | 0.14 | -0.01 | 0.18 | 0.05 | 0.16 | 0.04 | -0.03 | -0.01 | 0.07 | 2.144 | 0.019 | 0.77 | 13.2 |
| 4.1 | 4.60 | 4.76 | 4.70 | 0.15 | -0.02 | 0.17 | 0.05 | 0.38 | 0.12 | 0.06 | 0.03 | 0.18 | 2.165 | 0.042 | 1.75 | 13.6 |
| 4.2 | 4.72 | 4.62 | 4.74 | 0.10 | -0.07 | 0.05 | 0.09 | 0.50 | 0.20 | 0.06 | 0.01 | 0.24 | 2.167 | 0.061 | 2.59 | 13.6 |
| 4.3 | 4.80 | 4.57 | 4.78 | 0.10 | -0.06 | -0.03 | 0.16 | 0.40 | 0.21 | 0.05 | -0.04 | 0.17 | 2.173 | 0.059 | 2.57 | 13.7 |
| 4.4 | 4.86 | 4.69 | 4.86 | 0.11 | -0.04 | -0.04 | 0.17 | 0.39 | 0.21 | 0.05 | -0.03 | 0.14 | 2.193 | 0.059 | 2.61 | 14.0 |
| 4.5 | 4.98 | 4.74 | 4.99 | 0.10 | -0.04 | -0.07 | 0.18 | 0.39 | 0.19 | 0.05 | -0.03 | 0.10 | 2.216 | 0.057 | 2.60 | 14.3 |
| 4.6 | 5.12 | 4.90 | 5.20 | 0.12 | -0.03 | -0.05 | 0.21 | 0.38 | 0.21 | 0.05 | -0.02 | 0.06 | 2.253 | 0.059 | 2.77 | 14.9 |
| 4.7 | 5.31 | 5.02 | 5.37 | 0.13 | -0.05 | -0.05 | 0.24 | 0.46 | 0.33 | 0.06 | 0.00 | 0.06 | 2.289 | 0.076 | 3.60 | 15.4 |
| 4.8 | 5.54 | 5.14 | 5.56 | 0.14 | -0.10 | -0.04 | 0.35 | 0.50 | 0.43 | 0.08 | 0.00 | 0.01 | 2.328 | 0.091 | 4.45 | 16.0 |
| 4.9 | 5.72 | 5.32 | 5.76 | 0.14 | -0.16 | 0.02 | 0.54 | 0.56 | 0.59 | 0.09 | -0.07 | -0.02 | 2.370 | 0.119 | 5.92 | 16.6 |
| 5.0 | 5.85 | 5.54 | 5.90 | 0.18 | -0.09 | 0.09 | 0.74 | 0.66 | 0.80 | 0.10 | -0.18 | 0.02 | 2.406 | 0.152 | 7.70 | 17.2 |
| 5.1 | 5.99 | 5.78 | 6.06 | 0.22 | 0.01 | 0.10 | 0.88 | 0.87 | 0.93 | 0.16 | -0.12 | 0.11 | 2.445 | 0.183 | 9.44 | 17.8 |
| 5.2 | 6.22 | 5.95 | 6.36 | 0.21 | -0.05 | 0.05 | 1.08 | 1.17 | 1.18 | 0.27 | -0.10 | 0.14 | 2.496 | 0.229 | 12.08 | 18.7 |
| 5.3 | 6.41 | 6.03 | 6.59 | 0.13 | -0.04 | 0.04 | 1.45 | 1.46 | 1.63 | 0.35 | -0.16 | 0.13 | 2.536 | 0.298 | 16.00 | 19.4 |
| 5.4 | 6.46 | 6.16 | 6.60 | 0.04 | 0.02 | 0.08 | 1.79 | 1.75 | 2.18 | 0.35 | -0.19 | 0.19 | 2.558 | 0.372 | 20.36 | 20.1 |
| 5.5 | 6.58 | 6.26 | 6.50 | 0.02 | 0.09 | 0.01 | 2.12 | 2.19 | 2.59 | 0.39 | -0.17 | 0.29 | 2.578 | 0.446 | 24.88 | 20.7 |
| 5.6 | 6.65 | 6.10 | 6.38 | -0.15 | 0.12 | -0.14 | 2.61 | 2.68 | 3.06 | 0.47 | -0.08 | 0.29 | 2.582 | 0.538 | 30.56 | 21.4 |
| 5.7 | 6.57 | 5.95 | 6.13 | -0.32 | 0.02 | -0.19 | 3.17 | 2.90 | 3.45 | 0.33 | -0.02 | 0.18 | 2.569 | 0.618 | 35.68 | 21.7 |
| 5.8 | 6.30 | 5.97 | 5.88 | -0.34 | -0.07 | -0.16 | 3.71 | 3.37 | 3.81 | 0.21 | -0.13 | 0.16 | 2.560 | 0.709 | 41.69 | 22.3 |
| 5.9 | 5.90 | 5.57 | 5.54 | -0.35 | 0.02 | -0.21 | 4.15 | 3.94 | 4.23 | 0.09 | -0.27 | 0.21 | 2.517 | 0.816 | 48.78 | 22.8 |
| 6.0 | 5.44 | 5.09 | 4.95 | -0.31 | 0.15 | -0.34 | 4.49 | 4.26 | 4.58 | 0.02 | -0.26 | 0.16 | 2.446 | 0.908 | 55.21 | 23.0 |
| 6.1 | 4.86 | 4.39 | 4.24 | -0.29 | 0.23 | -0.39 | 4.76 | 4.55 | 4.58 | -0.02 | -0.27 | 0.02 | 2.340 | 0.989 | 61.16 | 22.9 |
| 6.2 | 4.19 | 3.61 | 3.74 | -0.29 | 0.42 | -0.38 | 4.80 | 4.31 | 4.29 | -0.09 | -0.23 | -0.12 | 2.207 | 1.012 | 63.58 | 22.0 |
| 6.3 | 3.53 | 3.25 | 3.52 | -0.26 | 0.51 | -0.28 | 4.55 | 3.88 | 4.00 | -0.19 | 0.02 | -0.24 | 2.099 | 0.987 | 63.01 | 20.7 |
| 6.4 | 3.20 | 3.03 | 3.35 | -0.17 | 0.44 | -0.19 | 4.07 | 3.56 | 3.86 | -0.29 | 0.18 | -0.28 | 2.022 | 0.947 | 61.45 | 19.3 |
| 6.5 | 3.08 | 2.88 | 3.11 | -0.02 | 0.37 | -0.10 | 3.70 | 3.18 | 3.66 | -0.32 | 0.34 | -0.33 | 1.956 | 0.898 | 59.14 | 17.9 |
| 6.6 | 3.11 | 2.89 | 2.95 | 0.15 | 0.17 | 0.07 | 3.38 | 2.79 | 3.37 | -0.27 | 0.44 | -0.33 | 1.916 | 0.830 | 55.50 | 16.6 |
| 6.7 | 3.17 | 3.05 | 2.90 | 0.23 | 0.01 | 0.17 | 3.24 | 2.49 | 3.06 | -0.10 | 0.40 | -0.21 | 1.906 | 0.769 | 52.20 | 15.7 |
| 6.8 | 3.14 | 3.26 | 2.98 | 0.15 | -0.11 | 0.19 | 3.05 | 2.24 | 2.72 | 0.00 | 0.35 | -0.10 | 1.902 | 0.702 | 48.40 | 14.8 |
| 6.9 | 3.29 | 3.66 | 3.23 | 0.11 | -0.20 | 0.16 | 2.82 | 2.13 | 2.45 | 0.00 | 0.24 | -0.03 | 1.948 | 0.634 | 44.32 | 14.4 |
| 7.0 | 3.54 | 3.96 | 3.61 | 0.08 | -0.18 | 0.17 | 2.76 | 2.30 | 2.39 | -0.01 | 0.14 | -0.03 | 2.020 | 0.615 | 43.62 | 15.0 |
| 7.1 | 3.73 | 4.13 | 3.85 | 0.10 | -0.18 | 0.20 | 2.85 | 2.44 | 2.56 | -0.05 | 0.12 | 0.08 | 2.074 | 0.631 | 45.38 | 15.8 |
| 7.2 | 3.80 | 4.33 | 3.96 | 0.16 | -0.23 | 0.09 | 2.94 | 2.64 | 2.62 | -0.05 | 0.07 | 0.16 | 2.109 | 0.649 | 47.33 | 16.4 |
| 7.3 | 3.94 | 4.42 | 4.23 | 0.21 | -0.25 | 0.01 | 2.94 | 2.93 | 2.70 | 0.01 | -0.03 | 0.13 | 2.154 | 0.663 | 49.06 | 17.1 |
| 7.4 | 4.20 | 4.42 | 4.45 | 0.25 | -0.19 | -0.01 | 3.11 | 3.18 | 2.93 | 0.05 | -0.14 | 0.08 | 2.201 | 0.698 | 52.37 | 18.0 |
| 7.5 | 4.34 | 4.48 | 4.74 | 0.25 | -0.10 | 0.01 | 3.42 | 3.39 | 3.21 | 0.15 | -0.16 | 0.06 | 2.251 | 0.742 | 56.40 | 19.0 |
| 7.6 | 4.42 | 4.49 | 4.97 | 0.25 | -0.03 | 0.04 | 3.72 | 3.76 | 3.84 | 0.17 | -0.15 | 0.07 | 2.302 | 0.820 | 63.14 | 20.4 |
| 7.7 | 4.53 | 4.36 | 4.74 | 0.32 | 0.00 | 0.04 | 4.22 | 4.10 | 4.60 | 0.30 | -0.14 | 0.09 | 2.324 | 0.927 | 72.32 | 21.9 |
| 7.8 | 4.31 | 4.21 | 4.25 | 0.18 | 0.06 | 0.09 | 4.85 | 4.42 | 5.04 | 0.54 | -0.13 | 0.11 | 2.307 | 1.034 | 81.74 | 23.1 |
| 7.9 | 3.81 | 3.96 | 3.82 | -0.14 | 0.06 | 0.11 | 5.42 | 4.83 | 5.39 | 0.50 | -0.09 | 0.23 | 2.275 | 1.146 | 91.74 | 24.4 |
| 8.0 | 2.96 | 3.51 | 3.11 | -0.16 | 0.13 | 0.01 | 5.68 | 5.15 | 5.69 | 0.27 | -0.08 | 0.40 | 2.187 | 1.259 | 102.08 | 25.5 |
| 8.1 | 2.21 | 2.96 | 2.43 | -0.06 | 0.07 | -0.25 | 5.40 | 5.33 | 5.52 | 0.30 | 0.03 | 0.44 | 2.063 | 1.313 | 107.80 | 25.7 |
| 8.2 | 1.93 | 2.33 | 2.03 | -0.13 | 0.06 | -0.47 | 4.98 | 5.25 | 5.28 | 0.39 | -0.04 | 0.27 | 1.959 | 1.320 | 109.71 | 25.4 |
| 8.3 | 1.76 | 1.92 | 1.66 | -0.27 | 0.09 | -0.51 | 4.82 | 4.96 | 5.09 | 0.40 | 0.05 | 0.02 | 1.877 | 1.320 | 111.08 | 25.2 |
| 8.4 | 1.49 | 1.64 | 1.28 | -0.40 | -0.04 | -0.40 | 4.61 | 4.67 | 4.77 | 0.30 | 0.04 | -0.14 | 1.786 | 1.311 | 111.64 | 24.8 |
| 8.5 | 1.36 | 1.50 | 1.16 | -0.42 | -0.05 | -0.32 | 4.32 | 4.36 | 4.31 | 0.20 | -0.09 | -0.18 | 1.714 | 1.264 | 108.86 | 23.7 |
| 8.6 | 1.32 | 1.42 | 1.18 | -0.49 | 0.08 | -0.26 | 4.09 | 4.14 | 4.06 | 0.11 | -0.13 | -0.26 | 1.674 | 1.223 | 106.64 | 22.7 |
| 8.7 | 1.34 | 1.36 | 1.19 | -0.48 | 0.13 | -0.14 | 3.91 | 3.86 | 3.79 | -0.08 | -0.03 | -0.28 | 1.638 | 1.176 | 103.73 | 21.6 |
| 8.8 | 1.36 | 1.54 | 1.32 | -0.36 | 0.10 | -0.09 | 3.80 | 3.69 | 3.63 | -0.21 | -0.01 | -0.23 | 1.639 | 1.131 | 100.86 | 20.5 |
| 8.9 | 1.41 | 1.58 | 1.42 | -0.20 | 0.13 | -0.07 | 3.71 | 3.78 | 3.58 | -0.23 | 0.00 | -0.26 | 1.650 | 1.118 | 100.89 | 20.2 |
| 9.0 | 1.44 | 1.48 | 1.47 | -0.12 | 0.10 | 0.04 | 3.72 | 3.72 | 3.55 | -0.18 | 0.07 | -0.24 | 1.645 | 1.114 | 101.63 | 20.1 |
| 9.1 | 1.41 | 1.50 | 1.57 | -0.06 | 0.03 | 0.07 | 3.73 | 3.68 | 3.59 | -0.14 | 0.03 | -0.17 | 1.651 | 1.110 | 102.38 | 20.0 |
| 9.2 | 1.38 | 1.49 | 1.56 | -0.01 | 0.06 | 0.08 | 3.77 | 3.71 | 3.72 | -0.06 | 0.01 | -0.13 | 1.657 | 1.126 | 104.99 | 20.4 |
| 9.3 | 1.28 | 1.39 | 1.46 | -0.06 | 0.06 | 0.10 | 3.79 | 3.78 | 3.84 | 0.06 | -0.02 | -0.07 | 1.647 | 1.155 | 108.87 | 21.0 |
| 9.4 | 1.21 | 1.24 | 1.27 | -0.18 | 0.16 | 0.04 | 3.84 | 3.76 | 3.88 | 0.04 | -0.01 | 0.01 | 1.623 | 1.180 | 112.42 | 21.6 |
| 9.5 | 0.96 | 1.11 | 1.11 | -0.19 | 0.18 | -0.03 | 3.91 | 3.74 | 3.89 | -0.02 | 0.10 | -0.03 | 1.589 | 1.210 | 116.48 | 22.2 |
| 9.6 | 0.70 | 0.95 | 0.86 | -0.21 | 0.08 | -0.03 | 3.76 | 3.66 | 3.86 | -0.06 | 0.17 | -0.07 | 1.532 | 1.228 | 119.48 | 22.7 |
| 9.7 | 0.53 | 0.80 | 0.64 | -0.18 | 0.03 | -0.03 | 3.58 | 3.55 | 3.67 | -0.11 | 0.11 | -0.11 | 1.469 | 1.225 | 120.43 | 22.7 |
| 9.8 | 0.42 | 0.71 | 0.57 | -0.18 | 0.07 | 0.02 | 3.27 | 3.35 | 3.42 | -0.12 | 0.11 | -0.12 | 1.408 | 1.189 | 118.09 | 22.0 |
| 9.9 | 0.54 | 0.72 | 0.60 | -0.15 | 0.04 | 0.05 | 3.03 | 3.22 | 3.27 | -0.17 | 0.16 | -0.10 | 1.388 | 1.143 | 114.70 | 20.8 |
| 10.0 | 0.65 | 0.70 | 0.58 | -0.09 | -0.01 | 0.06 | 2.95 | 3.10 | 3.20 | -0.18 | 0.16 | -0.08 | 1.377 | 1.119 | 113.40 | 20.2 |
| 10.1 | 0.73 | 0.74 | 0.54 | -0.08 | -0.04 | 0.07 | 2.93 | 3.01 | 3.05 | -0.16 | 0.13 | -0.06 | 1.368 | 1.096 | 112.25 | 19.6 |
| 10.2 | 0.69 | 0.73 | 0.57 | -0.05 | -0.06 | 0.05 | 2.93 | 2.97 | 2.94 | -0.19 | 0.11 | -0.04 | 1.358 | 1.085 | 112.19 | 19.4 |
| 10.3 | 0.67 | 0.71 | 0.61 | -0.01 | -0.06 | 0.09 | 2.84 | 2.89 | 2.85 | -0.18 | 0.06 | -0.04 | 1.342 | 1.066 | 111.28 | 18.9 |
| 10.4 | 0.72 | 0.71 | 0.64 | 0.04 | -0.03 | 0.06 | 2.77 | 2.80 | 2.81 | -0.16 | 0.07 | 0.01 | 1.335 | 1.046 | 110.22 | 18.4 |
| 10.5 | 0.75 | 0.75 | 0.64 | 0.05 | -0.05 | 0.05 | 2.78 | 2.73 | 2.75 | -0.10 | 0.10 | -0.01 | 1.333 | 1.032 | 109.83 | 18.1 |
| 10.6 | 0.70 | 0.77 | 0.69 | 0.00 | -0.08 | 0.05 | 2.75 | 2.69 | 2.69 | -0.09 | 0.07 | 0.03 | 1.327 | 1.021 | 109.72 | 17.8 |
| 10.7 | 0.70 | 0.78 | 0.71 | 0.02 | -0.08 | -0.01 | 2.67 | 2.64 | 2.67 | -0.12 | 0.05 | 0.04 | 1.321 | 1.007 | 109.25 | 17.5 |
| 10.8 | 0.72 | 0.82 | 0.72 | 0.06 | -0.07 | -0.03 | 2.64 | 2.61 | 2.62 | -0.11 | 0.01 | 0.01 | 1.320 | 0.993 | 108.71 | 17.1 |
| 10.9 | 0.73 | 0.85 | 0.79 | 0.07 | -0.03 | -0.04 | 2.60 | 2.58 | 2.62 | -0.07 | 0.02 | -0.01 | 1.324 | 0.982 | 108.49 | 16.8 |
| 11.0 | 0.75 | 0.87 | 0.78 | 0.07 | -0.03 | -0.03 | 2.56 | 2.59 | 2.66 | -0.05 | 0.04 | -0.05 | 1.327 | 0.980 | 109.29 | 16.8 |
| 11.1 | 0.79 | 0.86 | 0.77 | 0.06 | -0.07 | 0.02 | 2.53 | 2.56 | 2.65 | -0.01 | 0.05 | -0.05 | 1.325 | 0.973 | 109.51 | 16.6 |
| 11.2 | 0.84 | 0.92 | 0.74 | 0.04 | -0.09 | 0.01 | 2.56 | 2.55 | 2.67 | -0.01 | 0.02 | -0.03 | 1.334 | 0.972 | 110.29 | 16.5 |
| 11.3 | 0.84 | 0.93 | 0.70 | 0.04 | -0.08 | 0.02 | 2.58 | 2.59 | 2.63 | 0.01 | -0.02 | -0.03 | 1.332 | 0.976 | 111.74 | 16.6 |
| 11.4 | 0.86 | 0.94 | 0.73 | 0.01 | -0.04 | 0.02 | 2.62 | 2.60 | 2.63 | 0.03 | -0.03 | 0.01 | 1.340 | 0.977 | 112.89 | 16.7 |
| 11.5 | 0.79 | 0.93 | 0.65 | -0.04 | -0.01 | -0.04 | 2.69 | 2.66 | 2.66 | 0.04 | -0.01 | 0.01 | 1.338 | 1.000 | 116.51 | 17.3 |
| 11.6 | 0.70 | 0.87 | 0.58 | -0.08 | -0.03 | -0.04 | 2.66 | 2.68 | 2.58 | 0.00 | 0.02 | -0.06 | 1.314 | 1.004 | 118.07 | 17.4 |
| 11.7 | 0.68 | 0.84 | 0.62 | -0.07 | -0.05 | 0.02 | 2.63 | 2.69 | 2.51 | -0.06 | 0.01 | -0.07 | 1.306 | 0.998 | 118.30 | 17.3 |
| 11.8 | 0.65 | 0.80 | 0.65 | -0.03 | -0.04 | 0.03 | 2.61 | 2.69 | 2.50 | -0.06 | -0.01 | -0.03 | 1.303 | 0.998 | 119.33 | 17.3 |
| 11.9 | 0.62 | 0.76 | 0.67 | -0.04 | -0.03 | 0.01 | 2.58 | 2.73 | 2.53 | -0.05 | -0.01 | -0.01 | 1.301 | 1.004 | 121.12 | 17.5 |
| 12.0 | 0.61 | 0.66 | 0.64 | -0.05 | -0.04 | -0.02 | 2.55 | 2.69 | 2.57 | -0.08 | -0.01 | -0.03 | 1.287 | 1.011 | 122.95 | 17.7 |
| 12.1 | 0.61 | 0.67 | 0.58 | -0.01 | -0.03 | 0.00 | 2.55 | 2.62 | 2.56 | -0.10 | -0.02 | -0.06 | 1.279 | 1.008 | 123.61 | 17.6 |
| 12.2 | 0.58 | 0.68 | 0.55 | 0.02 | -0.01 | 0.02 | 2.56 | 2.66 | 2.54 | -0.09 | -0.02 | -0.04 | 1.276 | 1.013 | 125.22 | 17.8 |
| 12.3 | 0.54 | 0.63 | 0.53 | 0.03 | -0.01 | 0.01 | 2.53 | 2.69 | 2.53 | -0.05 | -0.01 | -0.05 | 1.266 | 1.020 | 127.11 | 18.0 |
| 12.4 | 0.55 | 0.53 | 0.51 | 0.00 | 0.00 | 0.04 | 2.50 | 2.70 | 2.51 | -0.05 | -0.01 | -0.07 | 1.256 | 1.023 | 128.63 | 18.1 |
| 12.5 | 0.55 | 0.46 | 0.47 | -0.01 | 0.00 | 0.05 | 2.55 | 2.63 | 2.51 | -0.08 | 0.02 | -0.04 | 1.246 | 1.028 | 130.30 | 18.3 |
| 12.6 | 0.50 | 0.46 | 0.43 | 0.02 | -0.03 | 0.04 | 2.55 | 2.58 | 2.49 | -0.10 | 0.03 | -0.02 | 1.234 | 1.029 | 131.46 | 18.4 |
| 12.7 | 0.46 | 0.46 | 0.41 | 0.06 | -0.05 | 0.02 | 2.56 | 2.57 | 2.45 | -0.09 | 0.01 | -0.04 | 1.228 | 1.030 | 132.59 | 18.5 |
| 12.8 | 0.40 | 0.43 | 0.42 | 0.06 | -0.06 | 0.05 | 2.56 | 2.59 | 2.46 | -0.06 | -0.02 | -0.07 | 1.223 | 1.037 | 134.55 | 18.7 |
| 12.9 | 0.37 | 0.40 | 0.38 | 0.06 | -0.02 | 0.08 | 2.55 | 2.58 | 2.48 | -0.04 | -0.06 | -0.04 | 1.213 | 1.045 | 136.57 | 19.0 |
| 13.0 | 0.31 | 0.34 | 0.34 | 0.05 | 0.01 | 0.08 | 2.55 | 2.60 | 2.47 | -0.05 | -0.03 | -0.01 | 1.203 | 1.056 | 139.21 | 19.4 |
| 13.1 | 0.26 | 0.29 | 0.31 | 0.08 | 0.02 | 0.06 | 2.51 | 2.58 | 2.46 | -0.05 | -0.01 | 0.01 | 1.187 | 1.060 | 140.69 | 19.6 |
| 13.2 | 0.24 | 0.24 | 0.26 | 0.09 | 0.01 | 0.05 | 2.51 | 2.58 | 2.48 | -0.02 | 0.03 | 0.01 | 1.180 | 1.070 | 143.15 | 20.0 |
| 13.3 | 0.19 | 0.17 | 0.19 | 0.09 | -0.04 | 0.05 | 2.53 | 2.56 | 2.47 | 0.01 | 0.02 | 0.02 | 1.164 | 1.082 | 145.83 | 20.5 |
| 13.4 | 0.10 | 0.14 | 0.12 | 0.07 | -0.05 | 0.03 | 2.53 | 2.54 | 2.46 | 0.02 | -0.02 | 0.01 | 1.148 | 1.095 | 148.68 | 21.0 |
| 13.5 | 0.00 | 0.05 | 0.05 | 0.05 | -0.03 | 0.04 | 2.50 | 2.58 | 2.41 | 0.04 | -0.03 | 0.00 | 1.125 | 1.111 | 151.95 | 21.7 |
| 13.6 | -0.08 | -0.10 | 0.01 | 0.03 | -0.03 | 0.06 | 2.43 | 2.51 | 2.38 | 0.04 | -0.03 | 0.00 | 1.093 | 1.117 | 153.97 | 22.3 |
| 13.7 | -0.15 | -0.15 | -0.05 | 0.02 | -0.01 | 0.07 | 2.38 | 2.41 | 2.36 | 0.01 | -0.05 | 0.03 | 1.066 | 1.119 | 155.43 | 22.8 |
| 13.8 | -0.22 | -0.20 | -0.14 | 0.04 | 0.01 | 0.02 | 2.29 | 2.38 | 2.30 | 0.02 | -0.03 | 0.06 | 1.035 | 1.121 | 156.77 | 23.3 |
| 13.9 | -0.25 | -0.30 | -0.18 | 0.02 | 0.01 | 0.02 | 2.20 | 2.29 | 2.22 | 0.05 | -0.04 | 0.02 | 1.003 | 1.117 | 157.35 | 23.7 |
| 14.0 | -0.27 | -0.33 | -0.21 | -0.01 | 0.03 | 0.03 | 2.13 | 2.17 | 2.15 | 0.03 | -0.04 | 0.04 | 0.974 | 1.103 | 156.52 | 23.8 |
| 14.5 | -0.32 | -0.36 | -0.31 | -0.01 | 0.01 | 0.01 | 1.81 | 1.82 | 1.85 | 0.00 | 0.03 | 0.01 | 0.873 | 1.046 | 153.68 | 24.1 |
| 15.0 | -0.34 | -0.36 | -0.38 | 0.00 | 0.01 | 0.01 | 1.50 | 1.53 | 1.54 | 0.00 | 0.00 | 0.02 | 0.777 | 0.980 | 149.02 | 24.5 |
| 15.5 | -0.25 | -0.22 | -0.27 | 0.02 | 0.00 | -0.01 | 1.27 | 1.26 | 1.26 | -0.03 | 0.01 | 0.00 | 0.721 | 0.877 | 137.80 | 22.7 |
| 16.0 | -0.16 | -0.14 | -0.15 | 0.02 | -0.02 | 0.00 | 1.12 | 1.08 | 1.11 | -0.01 | 0.00 | 0.01 | 0.694 | 0.796 | 129.04 | 20.8 |
| 16.5 | -0.03 | -0.02 | -0.02 | 0.02 | -0.03 | 0.00 | 1.02 | 0.99 | 1.00 | 0.00 | 0.03 | -0.02 | 0.700 | 0.717 | 119.85 | 17.7 |
| 17.0 | 0.01 | 0.05 | 0.05 | 0.04 | -0.04 | 0.00 | 0.95 | 0.95 | 0.95 | 0.00 | 0.00 | -0.02 | 0.702 | 0.674 | 116.16 | 16.2 |
| 17.5 | 0.08 | 0.08 | 0.10 | 0.03 | -0.02 | 0.02 | 0.87 | 0.92 | 0.89 | 0.01 | -0.03 | -0.02 | 0.701 | 0.637 | 113.01 | 15.0 |
| 18.0 | 0.14 | 0.13 | 0.11 | 0.03 | -0.02 | 0.03 | 0.82 | 0.81 | 0.85 | 0.03 | -0.02 | -0.01 | 0.693 | 0.595 | 108.56 | 13.9 |
| 18.5 | 0.17 | 0.19 | 0.16 | 0.01 | 0.00 | 0.02 | 0.84 | 0.83 | 0.81 | 0.01 | -0.01 | -0.01 | 0.714 | 0.577 | 108.23 | 12.7 |
| 19.0 | 0.12 | 0.15 | 0.15 | 0.01 | 0.00 | 0.05 | 0.81 | 0.79 | 0.83 | 0.04 | -0.02 | 0.03 | 0.693 | 0.584 | 112.49 | 13.6 |
| 19.5 | 0.11 | 0.16 | 0.12 | -0.02 | 0.02 | 0.01 | 0.72 | 0.74 | 0.75 | 0.04 | -0.02 | 0.06 | 0.662 | 0.556 | 109.81 | 13.8 |
| 20.0 | 0.14 | 0.15 | 0.14 | -0.04 | 0.02 | -0.01 | 0.61 | 0.62 | 0.63 | 0.01 | 0.00 | 0.02 | 0.623 | 0.498 | 101.01 | 13.6 |
| 20.5 | 0.17 | 0.20 | 0.17 | -0.02 | 0.02 | -0.02 | 0.55 | 0.58 | 0.56 | -0.01 | -0.01 | 0.02 | 0.621 | 0.454 | 94.39 | 12.4 |
| 21.0 | 0.23 | 0.23 | 0.21 | -0.03 | 0.01 | -0.02 | 0.50 | 0.53 | 0.53 | -0.02 | 0.00 | 0.01 | 0.627 | 0.416 | 88.56 | 11.1 |
| 21.5 | 0.24 | 0.24 | 0.22 | -0.02 | 0.02 | -0.01 | 0.47 | 0.54 | 0.46 | -0.05 | 0.03 | -0.03 | 0.624 | 0.392 | 85.46 | 10.7 |
| 22.0 | 0.29 | 0.26 | 0.30 | 0.02 | -0.01 | 0.01 | 0.39 | 0.40 | 0.37 | -0.02 | 0.01 | 0.00 | 0.617 | 0.313 | 69.82 | 9.0 |
| 22.5 | 0.34 | 0.33 | 0.35 | 0.01 | -0.01 | 0.01 | 0.37 | 0.38 | 0.37 | 0.01 | 0.00 | 0.01 | 0.651 | 0.287 | 65.36 | 7.3 |
| 23.0 | 0.39 | 0.36 | 0.38 | 0.01 | 0.00 | 0.00 | 0.36 | 0.35 | 0.35 | 0.00 | 0.00 | 0.01 | 0.668 | 0.264 | 61.45 | 6.3 |
| 23.5 | 0.40 | 0.41 | 0.40 | 0.01 | 0.01 | -0.01 | 0.33 | 0.32 | 0.33 | 0.00 | 0.00 | 0.01 | 0.681 | 0.241 | 57.37 | 5.5 |
| 24.0 | 0.43 | 0.45 | 0.44 | 0.00 | 0.00 | 0.00 | 0.29 | 0.29 | 0.29 | 0.01 | 0.00 | 0.00 | 0.694 | 0.209 | 50.90 | 4.7 |
| 24.5 | 0.48 | 0.48 | 0.47 | 0.00 | 0.00 | 0.00 | 0.27 | 0.27 | 0.27 | 0.01 | 0.00 | 0.00 | 0.717 | 0.188 | 46.56 | 3.9 |

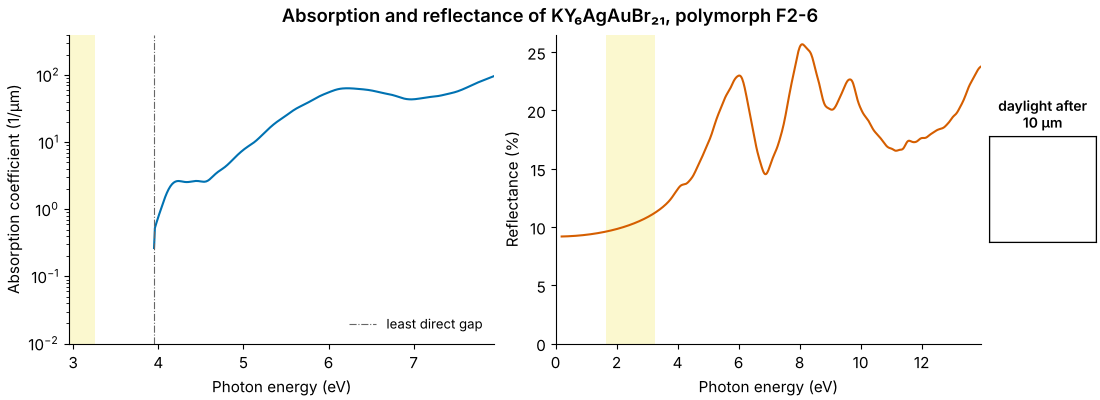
The absorption coefficient of the mean permittivity (left), and the reflectance face on as a mean over polarisations, smoothed by 0.05 eV (middle), moved up by 0.77 eV to HSE06's gap. Yellow marks the visible range. The square is the colour of daylight after 10 µm of the crystal, with no loss to reflection.

Daylight that has passed 10 µm of the crystal has the CIELAB coordinates L* 100, a* 0, b* 0, which is colourless. With no shift it has L* 100, a* 0, b* 0, which is colourless. Daylight and the eye are the CIE's standards, D65 and the observer of 1931. Excitons, which are left out, absorb below the gap, and so could colour it.

These are the most prominent peaks of the mean ε₂ between bands below 14 eV, after smoothing by 0.1 eV. The shares are those of the transitions within 0.25 eV of each, by the shells on which they start and end.

| Energy (eV) | ε₂ | Largest shares |
| --- | --- | --- |
| 6.10 | 4.48 | Br p → Y d 60% and Br p → Br p 8% |
| 8.04 | 5.37 | Br p → Y d 53% and Br p → Br p 9% |

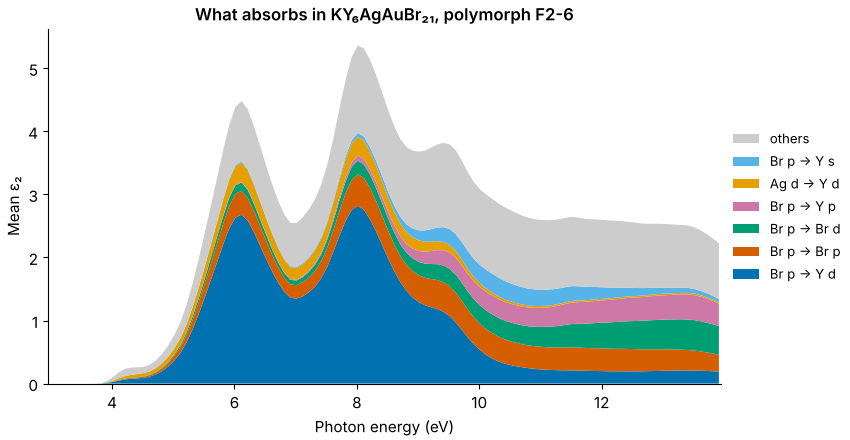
The mean ε₂, moved up by 0.77 eV to HSE06's gap, smoothed by 0.1 eV and split by the shells on which its transitions start and end. The shares are those at the coarser mesh's points, by the states' weights in the atoms' spheres.

#### Energy loss and films

A fast electron loses energy in proportion to −Im(1/ε), which peaks at a plasmon, where ε₁ passes through zero. A peak at which ε₁ stays far from zero comes from transitions between bands, and the main plasmon can lie above the range shown. Local fields, which are left out, move such peaks, and transitions above 30 eV count here only by their static part.

A free-standing film of thickness d passes the share |(1 − r²) e^(iδ) / (1 − r² e^(2iδ))|² of the light, with r = (√ε − 1)/(√ε + 1) and δ = 2π √ε d/λ. The table gives it in %, for the mean permittivity.

| Wavelength (nm) | 50 nm | 200 nm | 1000 nm |
| --- | --- | --- | --- |
| 193 | 3.8 | 0.0 | 0.0 |
| 248 | 60.1 | 15.7 | 0.0 |
| 355 | 63.8 | 72.3 | 62.7 |
| 405 | 64.5 | 99.2 | 85.3 |
| 486 | 68.4 | 68.4 | 100.0 |
| 589 | 73.8 | 75.6 | 67.3 |
| 656 | 76.9 | 89.6 | 87.6 |
| 1064 | 88.7 | 77.6 | 69.0 |
| 1550 | 94.2 | 69.0 | 70.3 |
| 2500 | 97.6 | 77.4 | 69.1 |

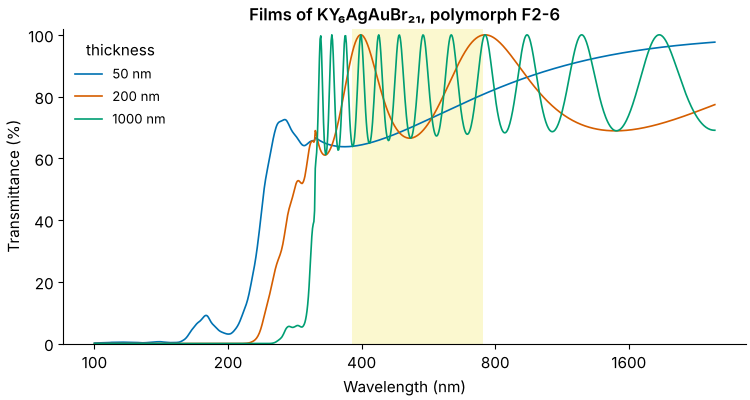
The transmittance of free-standing films of fine grains, with their interference fringes, moved up by 0.77 eV to HSE06's gap. Yellow marks the visible range.

#### Refractive index

Under the gap the principal indices are the roots of the tensor's eigenvalues, and the birefringence is the greatest less the least. The lattice's part, which lowers the index in the infrared, is left out.

| Wavelength (nm) | Least | Middle | Greatest | Mean | Birefringence |
| --- | --- | --- | --- | --- | --- |
| 355 | 2.012 | 2.044 | 2.056 | 2.037 | 0.043 |
| 405 | 1.966 | 1.994 | 2.000 | 1.987 | 0.034 |
| 486 | 1.927 | 1.951 | 1.956 | 1.945 | 0.029 |
| 589 | 1.902 | 1.924 | 1.928 | 1.918 | 0.026 |
| 656 | 1.892 | 1.914 | 1.918 | 1.908 | 0.026 |
| 1064 | 1.869 | 1.889 | 1.892 | 1.883 | 0.024 |
| 1550 | 1.862 | 1.882 | 1.885 | 1.876 | 0.023 |
| 2500 | 1.858 | 1.878 | 1.880 | 1.872 | 0.023 |
| 5000 | 1.856 | 1.876 | 1.879 | 1.870 | 0.023 |

The Abbe number is (n₅₈₉ − 1)/(n₄₈₆ − n₆₅₆) = 0.9182/0.03670 = 25. Infrared phonons and excitons, which are missing, would both lower it.

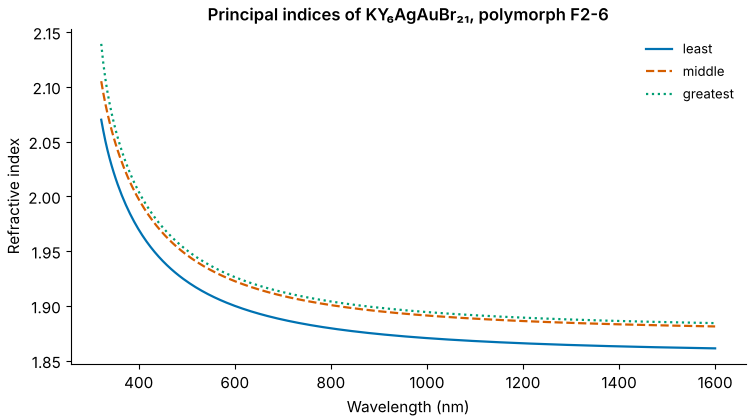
The three principal refractive indices where the crystal doesn't absorb by direct transitions, moved up by 0.77 eV to HSE06's gap. The lattice's part is left out.

Up to 2.96 eV the mean permittivity fits Sellmeier's form n² = 1.9554 + 1.5397 λ²/(λ² − 0.03713), with λ in µm, and misses by 1.6e-04 as a root mean square. From it come the group index, n − λ dn/dλ, and the dispersion of the group velocity, λ³/(2πc²) d²n/dλ². The lattice's part, which turns the dispersion negative in the infrared, is left out.

| Wavelength (nm) | Index | Group index | Dispersion (fs²/mm) |
| --- | --- | --- | --- |
| 486 | 1.945 | 2.120 | 551 |
| 589 | 1.918 | 2.026 | 385 |
| 656 | 1.908 | 1.991 | 323 |
| 1064 | 1.883 | 1.912 | 169 |
| 1550 | 1.876 | 1.889 | 110 |
| 2500 | 1.872 | 1.877 | 66 |

#### Excitons

The gap is indirect, so this is the exciton between the two band edges, and not the one that light makes directly. The band structure's run gave the edges' curvatures along x, y and z, as inverse masses in units of the free electron's: 0.084, 0.031, 0.042 for holes and 0.420, 0.483, 0.199 for electrons. Their means are 0.052 and 0.367, so the reduced mass is μ = 1/(0.052 + 0.367) = 2.383. With the electronic permittivity ε = 3.49, the hydrogen model binds an exciton by 13.606 eV × μ/ε² = 2654 meV, at a radius of 0.529 Å × ε/μ = 0.8 Å. That radius is under 8 Å, the least at which the model is trusted here, so the number only says that the exciton is tightly bound.

#### As a solar absorber

A film of thickness d with a mirror behind it absorbs the share 1 − exp(−2αd) of each energy in the standard spectrum AM1.5G (ASTM G173, 1000 W/m²), which gives its short-circuit current J. Its dark current is taken as the emission of a perfect absorber with its gap of 3.9327 eV, without spin–orbit coupling, at 300 K: J₀ = 2πq (kT)³ (x² + 2x + 2) exp(−x)/(h³c²) = 5.50e-60 mA/cm², with q the electron's charge and x the gap over kT. So a weak edge lowers the current, and isn't allowed to raise the open-circuit voltage, V = kT ln(J/J₀ + 1)/q. The efficiency is the greatest power on the diode's curve, J × V × the fill factor, over the sunlight's. All the sunlight above the gap would give 0.0 mA/cm² and 0.1%, which is Shockley and Queisser's limit. Defects, reflection and transport are left out.

| Thickness (nm) | J (mA/cm²) | Share of the light above the gap (%) | V (V) | Fill factor | Efficiency (%) |
| --- | --- | --- | --- | --- | --- |
| 50 | 0.00 | 5 | 3.348 | 0.955 | 0.0 |
| 100 | 0.00 | 10 | 3.365 | 0.955 | 0.0 |
| 200 | 0.00 | 19 | 3.381 | 0.955 | 0.0 |
| 500 | 0.01 | 39 | 3.399 | 0.956 | 0.0 |
| 1000 | 0.01 | 56 | 3.409 | 0.956 | 0.0 |
| 2000 | 0.01 | 70 | 3.414 | 0.956 | 0.0 |
| 5000 | 0.01 | 76 | 3.416 | 0.956 | 0.0 |

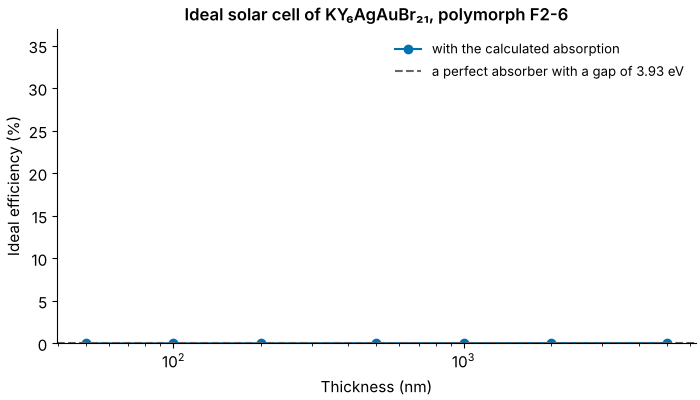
An ideal solar cell's efficiency against the film's thickness, with two passes of the light and a perfect absorber's dark current.

#### Error bars

Each value was found again from the coarser mesh's spectrum, and with the gap raised by its own error bar. Its error bar is the root of the sum of the two changes' squares. That covers the sampling of the Brillouin zone alone. The last column has each value with r²SCAN+rVV10's own gap, and so shows how much it hangs on the functional. Neither covers excitons, local fields or the lattice's motion.

|  | Finer mesh | Coarser mesh | Gap raised by its error bar | ± | With no shift |
| --- | --- | --- | --- | --- | --- |
| Mean electronic permittivity after the shift | 3.495 | 3.502 | 3.495 | 0.007 | 3.739 |
| Least principal permittivity | 3.442 | 3.449 | 3.442 | 0.006 | 3.678 |
| Greatest principal permittivity | 3.527 | 3.536 | 3.527 | 0.010 | 3.777 |
| Mean index at 589 nm | 1.9182 | 1.9202 | 1.9181 | 0.0020 | 2.0039 |
| Birefringence at 589 nm without local fields | 0.0264 | 0.0279 | 0.0264 | 0.0014 | 0.0329 |
| Abbe number | 25.0 | 25.0 | 25.0 | 0.0 | 17.7 |
| Energy at which absorption first reaches 1 per µm (eV) | 4.030 | 4.005 | 4.030 | 0.025 | 3.290 |
| Absorption 0.5 eV above the least direct gap (1/µm) | 2.65 | 2.16 | 2.65 | 0.48 | 2.17 |
| Absorption 1 eV above the least direct gap (1/µm) | 6.80 | 7.10 | 6.80 | 0.30 | 5.70 |
| Ideal solar efficiency of a 500 nm film (%) | 0.02 | 0.02 | 0.02 | 0.00 | 2.19 |
| Ideal solar efficiency of a 2 µm film (%) | 0.04 | 0.04 | 0.04 | 0.00 | 2.81 |
| Solar limit of a perfect absorber with the same gap (%) | 0.06 | 0.06 | 0.06 | 0.00 | 3.03 |
| Reflectance at 589 nm (%) | 9.90 | 9.93 | 9.90 | 0.03 | 11.17 |

The error bar of HSE06's gaps is the 0.0006 eV between its two meshes, and covers the mesh alone.

#### Limits

The shift rests on HSE06. Another hybrid can give another gap, which the error bars don't cover.

The exciton's radius is too small for the hydrogen model, so its binding is only a rough size.

Local fields differ between the axes, so they can change the birefringence by far more than its error bar here. A self-consistent response to a field includes them, and this spectrum doesn't.

Gaussians at a few k-points give the absorption just above the edge as separate bumps, and what they spill under the least direct gap is cut from ε₂ but kept in ε₁. So the onset and any thin film's efficiency are rough.



Further known sources of error: the limited number of empty bands.

## Carrier masses of KY6AgAuBr21 (F2-6)

The bands are VASP's, in r²SCAN, with a Hubbard U where the polymorph has one.

The values are those of state F2-6, which stands for the polymorph.

### The bands

The cell, in Å, is the one relaxed in r²SCAN+rVV10, with 60 atoms. Tensors below are in its Cartesian frame, directions in square brackets are the nearest short multiples of its vectors, within 8°, and k-points are fractions of its reciprocal vectors.

```
   10.8567    -0.0420     0.0177
    3.0765    11.8638     0.0290
    1.6929     1.6602    15.6103
```

The density was found in r²SCAN without spin–orbit coupling, in VASP, with plane waves to 500 eV on a 3×3×2 mesh. rVV10, which serves the forces, is left out.

VASP printed these iterations, with the energy, its change and the residuals:

```
       N       E                     dE             d eps       ncg     rms          rms(c)
DAV:   1    -0.106902678676E+04   -0.10690E+04   -0.11539E+01  8070   0.940E+00    0.570E+00
DAV:   2    -0.106887653883E+04    0.15025E+00   -0.94238E-01 10575   0.324E+00    0.350E+00
DAV:   3    -0.106884755552E+04    0.28983E-01   -0.41905E-01  9510   0.156E+00    0.269E+00
DAV:   4    -0.106884745879E+04    0.96736E-04   -0.49061E-02  9600   0.564E-01    0.268E+00
DAV:   5    -0.106884588954E+04    0.15693E-02   -0.13450E-02 10965   0.722E-01    0.993E-01
DAV:   6    -0.106884595594E+04   -0.66403E-04   -0.66394E-03  9570   0.325E-01    0.124E+00
DAV:   7    -0.106884483073E+04    0.11252E-02   -0.42107E-03 10965   0.436E-01    0.733E-01
DAV:   8    -0.106884493180E+04   -0.10107E-03   -0.16919E-03  8745   0.883E-02    0.557E-01
DAV:   9    -0.106884500431E+04   -0.72519E-04   -0.59313E-05  4500   0.104E-01    0.499E-01
DAV:  10    -0.106884501828E+04   -0.13968E-04   -0.34905E-04  5235   0.673E-02    0.111E-01
DAV:  11    -0.106884497942E+04    0.38860E-04   -0.13875E-04  4245   0.738E-02    0.189E-01
DAV:  12    -0.106884495848E+04    0.20948E-04   -0.10756E-04  4065   0.805E-02    0.123E-01
DAV:  13    -0.106884496590E+04   -0.74256E-05   -0.14535E-04  4275   0.508E-02    0.997E-02
DAV:  14    -0.106884496981E+04   -0.39139E-05   -0.60801E-05  4050   0.543E-02
   1 F= -.10688450E+04 E0= -.10688450E+04  d E =-.239937E-24
```

Transport needs the bands' slopes within a few kT of each edge, which a uniform mesh smooths over where a valley is narrow. So the levels were found on a 4×4×4 mesh. No band bends sharply enough near an edge to need a finer spacing there. The mesh has 36 distinct k-points. 24 valence and 28 conduction bands come within 1.2 eV of the edges, and BoltzTraP2 fitted each by a Fourier series that reaches 115 Å in real space. The density, the levels and the fit took 11548 s on 60 CPUs (AMD EPYC).

These are the levels in eV that VASP returned at those k-points, beginning with the nearest to either edge. V1 is the highest valence level and C1 the lowest conduction level.

| k | V3 | V2 | V1 | C1 | C2 | C3 |
| --- | --- | --- | --- | --- | --- | --- |
| (0, 0.5, 0.5) | −0.2331 | −0.0950 | −0.0561 | 3.1469 | 3.3735 | 3.4155 |
| (0.5, 0, 0) | −0.2408 | −0.1051 | −0.0389 | 3.2206 | 3.3046 | 3.4019 |
| (0.5, 0, 0.25) | −0.2392 | −0.1044 | −0.0405 | 3.2204 | 3.3062 | 3.3817 |
| (0.5, 0.25, 0) | −0.2385 | −0.1033 | −0.0410 | 3.2081 | 3.3315 | 3.3745 |
| (0.5, 0.25, 0.25) | −0.2401 | −0.1028 | −0.0410 | 3.2143 | 3.3161 | 3.3754 |
| (0.5, 0, 0.5) | −0.2376 | −0.1038 | −0.0421 | 3.2202 | 3.3067 | 3.3672 |
| (0.5, 0.5, 0.5) | −0.2397 | −0.1010 | −0.0422 | 3.2098 | 3.3303 | 3.3877 |
| (0.5, 0.25, 0.5) | −0.2384 | −0.1025 | −0.0423 | 3.2139 | 3.3185 | 3.3805 |
| (0.5, 0.25, −0.25) | −0.2369 | −0.1029 | −0.0423 | 3.2076 | 3.3371 | 3.3787 |
| (0.5, 0.5, 0.25) | −0.2381 | −0.1012 | −0.0424 | 3.2044 | 3.3363 | 3.3725 |
| (0.5, 0.5, 0) | −0.2365 | −0.1015 | −0.0427 | 3.1996 | 3.3343 | 3.3733 |
| (0.25, 0, 0) | −0.2340 | −0.0995 | −0.0432 | 3.2011 | 3.3492 | 3.4200 |
| (0.25, 0, 0.25) | −0.2333 | −0.0993 | −0.0435 | 3.2053 | 3.3546 | 3.3923 |
| (0.25, 0, −0.25) | −0.2334 | −0.0993 | −0.0439 | 3.2046 | 3.3426 | 3.4260 |
| (0.25, 0.25, 0.5) | −0.2335 | −0.1000 | −0.0440 | 3.2036 | 3.3569 | 3.3962 |
| (0.25, 0.25, 0.25) | −0.2338 | −0.0992 | −0.0441 | 3.2055 | 3.3445 | 3.4064 |
| (0.25, 0.25, −0.25) | −0.2324 | −0.1001 | −0.0441 | 3.1993 | 3.3534 | 3.4040 |
| (0.25, 0, 0.5) | −0.2326 | −0.0992 | −0.0443 | 3.2086 | 3.3468 | 3.3998 |
| (0.25, 0.25, 0) | −0.2327 | −0.0992 | −0.0443 | 3.2006 | 3.3441 | 3.4059 |
| (0, 0.5, 0.25) | −0.2322 | −0.0952 | −0.0561 | 3.1531 | 3.3693 | 3.4161 |
| (0, 0, 0.5) | −0.2274 | −0.0954 | −0.0455 | 3.1938 | 3.4012 | 3.4348 |
| (0, 0, 0.25) | −0.2274 | −0.0943 | −0.0463 | 3.1883 | 3.3978 | 3.4329 |
| (0, 0, 0) | −0.2273 | −0.0932 | −0.0470 | 3.1829 | 3.3929 | 3.4306 |
| (0.25, 0.5, −0.25) | −0.2355 | −0.0998 | −0.0484 | 3.1720 | 3.3607 | 3.3792 |
| (0.25, −0.25, −0.25) | −0.2363 | −0.0988 | −0.0484 | 3.1789 | 3.3511 | 3.3926 |
| (0.25, −0.25, 0) | −0.2350 | −0.0992 | −0.0485 | 3.1781 | 3.3644 | 3.3739 |
| (0.25, 0.5, 0.5) | −0.2363 | −0.0989 | −0.0489 | 3.1782 | 3.3564 | 3.3912 |
| (0.25, 0.5, 0) | −0.2339 | −0.0991 | −0.0494 | 3.1759 | 3.3439 | 3.3770 |
| (0.25, −0.25, 0.25) | −0.2339 | −0.0983 | −0.0495 | 3.1842 | 3.3622 | 3.3748 |
| (0.25, −0.25, 0.5) | −0.2351 | −0.0979 | −0.0495 | 3.1850 | 3.3489 | 3.3928 |
| (0.25, 0.5, 0.25) | −0.2346 | −0.0982 | −0.0499 | 3.1825 | 3.3428 | 3.3881 |
| (0, 0.25, 0.5) | −0.2305 | −0.0952 | −0.0508 | 3.1725 | 3.3836 | 3.4213 |
| (0, 0.25, −0.25) | −0.2298 | −0.0952 | −0.0509 | 3.1761 | 3.3831 | 3.4185 |
| (0, 0.5, 0) | −0.2314 | −0.0953 | −0.0562 | 3.1594 | 3.3707 | 3.3970 |
| (0, 0.25, 0.25) | −0.2304 | −0.0943 | −0.0514 | 3.1702 | 3.3789 | 3.4183 |
| (0, 0.25, 0) | −0.2297 | −0.0942 | −0.0516 | 3.1736 | 3.3778 | 3.4113 |

BoltzTraP2 returned −0.0389 eV for the valence band's top and 3.1470 eV for the conduction band's bottom. Their difference is a gap of 3.186 eV, against 3.169 eV in the run that relaxed the cell, which had rVV10 and other settings. A semilocal gap is too narrow, and a hybrid functional widens it by mixing in exact exchange. In separate runs in our DFT code, the dielectric-dependent hybrid of r²SCAN made this state's gap 2.114 eV wider than r²SCAN did, so for transport the two sides were moved that much further apart. That matters only for carriers that heat excites across it, and leaves the masses as they are.

A series can swing between its points, so 40 further k-points beside the edges were calculated and kept out of the fit:

| k | V1 calculated | V1 fitted | C1 calculated | C1 fitted |
| --- | --- | --- | --- | --- |
| (0.007, 0.232, 0.239) | −0.0508 | −0.0508 | 3.1728 | 3.1727 |
| (−0.039, 0.237, 0.278) | −0.0515 | −0.0513 | 3.1693 | 3.1695 |
| (−0.024, 0.298, 0.179) | −0.0532 | −0.0532 | 3.1642 | 3.1644 |
| (−0.102, 0.338, 0.307) | −0.0538 | −0.0537 | 3.1569 | 3.1578 |
| (0.007, 0.482, −0.011) | −0.0561 | −0.0561 | 3.1595 | 3.1595 |
| (−0.039, 0.487, 0.028) | −0.0559 | −0.0560 | 3.1592 | 3.1592 |
| (−0.024, −0.452, −0.071) | −0.0558 | −0.0559 | 3.1603 | 3.1600 |
| (−0.102, −0.412, 0.057) | −0.0532 | −0.0533 | 3.1672 | 3.1667 |
| (0.007, 0.482, 0.239) | −0.0561 | −0.0561 | 3.1537 | 3.1536 |
| (−0.039, 0.487, 0.278) | −0.0558 | −0.0558 | 3.1507 | 3.1513 |
| (−0.024, −0.452, 0.179) | −0.0555 | −0.0556 | 3.1572 | 3.1573 |
| (−0.102, −0.412, 0.307) | −0.0527 | −0.0527 | 3.1601 | 3.1612 |
| (0.007, 0.482, 0.489) | −0.0560 | −0.0560 | 3.1471 | 3.1472 |
| (−0.039, 0.487, −0.472) | −0.0560 | −0.0559 | 3.1482 | 3.1482 |
| (−0.024, −0.452, 0.429) | −0.0556 | −0.0555 | 3.1493 | 3.1497 |
| (−0.102, −0.412, −0.443) | −0.0531 | −0.0531 | 3.1606 | 3.1613 |
| (0.257, 0.482, −0.261) | −0.0479 | −0.0478 | 3.1746 | 3.1746 |
| (0.211, 0.487, −0.222) | −0.0500 | −0.0500 | 3.1667 | 3.1671 |
| (0.226, −0.452, −0.321) | −0.0501 | −0.0500 | 3.1663 | 3.1667 |
| (0.148, −0.412, −0.193) | −0.0533 | −0.0533 | 3.1565 | 3.1575 |
| (−0.493, −0.018, −0.011) | −0.0389 | −0.0389 | 3.2206 | 3.2205 |
| (0.461, −0.013, 0.028) | −0.0391 | −0.0391 | 3.2197 | 3.2196 |
| (0.476, 0.048, −0.071) | −0.0392 | −0.0393 | 3.2196 | 3.2196 |
| (0.398, 0.088, 0.057) | −0.0395 | −0.0396 | 3.2187 | 3.2179 |
| (−0.493, −0.018, 0.239) | −0.0404 | −0.0405 | 3.2198 | 3.2200 |
| (0.461, −0.013, 0.278) | −0.0410 | −0.0410 | 3.2196 | 3.2196 |
| (0.476, 0.048, 0.179) | −0.0397 | −0.0397 | 3.2215 | 3.2208 |
| (0.398, 0.088, 0.307) | −0.0409 | −0.0408 | 3.2217 | 3.2204 |
| (−0.493, −0.018, 0.489) | −0.0421 | −0.0421 | 3.2201 | 3.2202 |
| (0.461, −0.013, −0.472) | −0.0422 | −0.0422 | 3.2198 | 3.2197 |
| (0.476, 0.048, 0.429) | −0.0418 | −0.0418 | 3.2208 | 3.2206 |
| (0.398, 0.088, −0.443) | −0.0420 | −0.0419 | 3.2195 | 3.2190 |
| (−0.493, 0.232, −0.011) | −0.0409 | −0.0409 | 3.2085 | 3.2085 |
| (0.461, 0.237, 0.028) | −0.0404 | −0.0405 | 3.2116 | 3.2117 |
| (0.476, 0.298, −0.071) | −0.0415 | −0.0416 | 3.2055 | 3.2056 |
| (0.398, 0.338, 0.057) | −0.0420 | −0.0420 | 3.2058 | 3.2065 |
| (−0.493, 0.232, 0.239) | −0.0409 | −0.0409 | 3.2145 | 3.2144 |
| (0.461, 0.237, 0.278) | −0.0407 | −0.0407 | 3.2179 | 3.2176 |
| (0.476, 0.298, 0.179) | −0.0410 | −0.0410 | 3.2115 | 3.2117 |
| (0.398, 0.338, 0.307) | −0.0419 | −0.0419 | 3.2130 | 3.2131 |

Over all the bands, weighted by how near each level is to its edge, the root mean square miss is 1.3 meV. The series doesn't overshoot the calculated edges.

### Valleys and band edges

A valley is a minimum of a band's distance from the gap. Minima with a barrier of under 15 meV between them count as one valley, which is placed at a point of symmetry if it holds one, and its depth is that of its lowest point. These lie within 0.3 eV of their edge. Copies are those that symmetry makes, less any that are joined in that way, and more copies or bands hold more carriers at the same energy.

| Carriers | k | Depth (eV) | Copies | Bands |
| --- | --- | --- | --- | --- |
| holes | (0.5, 0, 0) | 0.000 | 1 | 1 |
| holes | (0, 0, 0) | 0.054 | 1 | 1 |
| holes | (0, 0, 0) | 0.188 | 1 | 1 |
| electrons | (0, 0.5, 0.5) | 0.000 | 1 | 1 |
| electrons | (0.5, 0, 0) | 0.157 | 1 | 1 |
| electrons | (0.5, 0, 0.5) | 0.216 | 1 | 1 |
| electrons | (0.5, 0.5, 0.5) | 0.266 | 1 | 1 |
| electrons | (0, 0.5, 0) | 0.297 | 1 | 1 |

The highest valence band is 0.02 eV wide among the calculated points, and the lowest conduction band 0.07 eV.

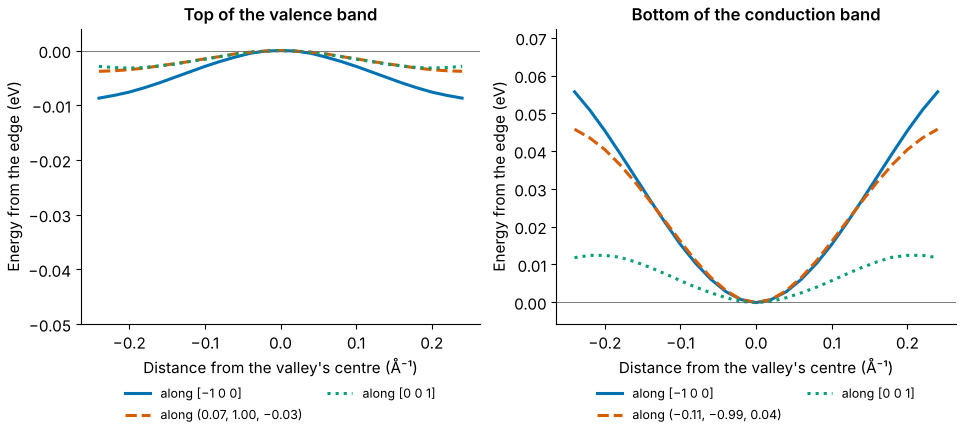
The interpolated bands of KY6AgAuBr21 (F2-6) near each edge, in r²SCAN, along the three principal axes of that side's conductivity. Thick lines are the band at the edge, and thin ones any of the next three that come into view. The two panels have their own scales.

The band at the holes' edge, in eV from that edge, through k = (0.5, 0, 0):

| Distance (Å⁻¹) | Along [−1 0 0] | Along (0.07, 1.00, −0.03) | Along [0 0 1] |
| --- | --- | --- | --- |
| −0.24 | −0.0087 | −0.0038 | −0.0029 |
| −0.22 | −0.0082 | −0.0037 | −0.0031 |
| −0.20 | −0.0076 | −0.0035 | −0.0032 |
| −0.18 | −0.0068 | −0.0032 | −0.0031 |
| −0.16 | −0.0059 | −0.0028 | −0.0028 |
| −0.14 | −0.0049 | −0.0024 | −0.0025 |
| −0.12 | −0.0039 | −0.0020 | −0.0020 |
| −0.10 | −0.0029 | −0.0015 | −0.0016 |
| −0.08 | −0.0020 | −0.0011 | −0.0011 |
| −0.06 | −0.0012 | −0.0006 | −0.0007 |
| −0.04 | −0.0005 | −0.0003 | −0.0003 |
| −0.02 | −0.0001 | −0.0001 | −0.0001 |
| 0.00 | 0.0000 | 0.0000 | 0.0000 |
| 0.02 | −0.0001 | −0.0001 | −0.0001 |
| 0.04 | −0.0005 | −0.0003 | −0.0003 |
| 0.06 | −0.0012 | −0.0006 | −0.0007 |
| 0.08 | −0.0020 | −0.0011 | −0.0011 |
| 0.10 | −0.0029 | −0.0015 | −0.0016 |
| 0.12 | −0.0039 | −0.0020 | −0.0020 |
| 0.14 | −0.0049 | −0.0024 | −0.0025 |
| 0.16 | −0.0059 | −0.0028 | −0.0028 |
| 0.18 | −0.0068 | −0.0032 | −0.0031 |
| 0.20 | −0.0076 | −0.0035 | −0.0032 |
| 0.22 | −0.0082 | −0.0037 | −0.0031 |
| 0.24 | −0.0087 | −0.0038 | −0.0029 |

Its rise is its mean move away from the gap at ±0.04 Å⁻¹, and a parabola has m/mₑ = 3.81 eV Å² × k² over that rise. These masses are the fitted series' at this one point, and the next section's average over all the warm carriers. A rise that is smaller than the fit's miss of 1.3 meV gives only a rough one.

| Along | Rise (meV) | Mass (mₑ) |
| --- | --- | --- |
| [−1 0 0] | 0.50 | 12 |
| (0.07, 1.00, −0.03) | 0.30 | 20 |
| [0 0 1] | 0.30 | 20 |

The band at the electrons' edge, in eV from that edge, through k = (0, 0.5, 0.5):

| Distance (Å⁻¹) | Along [−1 0 0] | Along (−0.11, −0.99, 0.04) | Along [0 0 1] |
| --- | --- | --- | --- |
| −0.24 | 0.0557 | 0.0458 | 0.0118 |
| −0.22 | 0.0509 | 0.0435 | 0.0124 |
| −0.20 | 0.0454 | 0.0404 | 0.0124 |
| −0.18 | 0.0394 | 0.0364 | 0.0119 |
| −0.16 | 0.0332 | 0.0318 | 0.0107 |
| −0.14 | 0.0270 | 0.0267 | 0.0092 |
| −0.12 | 0.0210 | 0.0214 | 0.0075 |
| −0.10 | 0.0153 | 0.0161 | 0.0057 |
| −0.08 | 0.0103 | 0.0110 | 0.0040 |
| −0.06 | 0.0061 | 0.0066 | 0.0025 |
| −0.04 | 0.0028 | 0.0031 | 0.0012 |
| −0.02 | 0.0007 | 0.0007 | 0.0002 |
| 0.00 | −0.0001 | −0.0001 | −0.0001 |
| 0.02 | 0.0007 | 0.0007 | 0.0002 |
| 0.04 | 0.0028 | 0.0031 | 0.0012 |
| 0.06 | 0.0061 | 0.0066 | 0.0025 |
| 0.08 | 0.0103 | 0.0110 | 0.0040 |
| 0.10 | 0.0153 | 0.0161 | 0.0057 |
| 0.12 | 0.0210 | 0.0214 | 0.0075 |
| 0.14 | 0.0270 | 0.0267 | 0.0092 |
| 0.16 | 0.0332 | 0.0318 | 0.0107 |
| 0.18 | 0.0394 | 0.0364 | 0.0119 |
| 0.20 | 0.0454 | 0.0404 | 0.0124 |
| 0.22 | 0.0509 | 0.0435 | 0.0124 |
| 0.24 | 0.0557 | 0.0458 | 0.0118 |

Its rises and masses are found in the same way.

| Along | Rise (meV) | Mass (mₑ) |
| --- | --- | --- |
| [−1 0 0] | 2.90 | 2.1 |
| (−0.11, −0.99, 0.04) | 3.20 | 1.9 |
| [0 0 1] | 1.30 | 4.7 |

### Effective masses

The mass that counts for conduction averages over every valley and band that the carriers occupy. With one time τ between collisions, σ = ne²τ/m, so the calculated σ/τ and n give the tensor 1/m without any knowledge of τ.

For holes at 300 K, BoltzTraP2 returned these densities and conductivities, with σ/τ in 10¹⁶ S/(m s):

| Fermi level into the band (eV) | Holes per cm³ | xx | xy | xz | yy | yz | zz |
| --- | --- | --- | --- | --- | --- | --- | --- |
| −0.290 | 1.14×10¹⁶ | 0.0002 | 0.0000 | 0.0000 | 0.0001 | 0.0000 | 0.0000 |
| −0.270 | 2.48×10¹⁶ | 0.0005 | 0.0000 | 0.0000 | 0.0003 | 0.0000 | 0.0000 |
| −0.250 | 5.38×10¹⁶ | 0.0011 | 0.0000 | 0.0000 | 0.0006 | 0.0000 | 0.0000 |
| −0.230 | 1.17×10¹⁷ | 0.0024 | −0.0001 | 0.0000 | 0.0013 | 0.0000 | 0.0001 |
| −0.210 | 2.53×10¹⁷ | 0.0053 | −0.0002 | 0.0000 | 0.0027 | −0.0001 | 0.0002 |
| −0.190 | 5.47×10¹⁷ | 0.0115 | −0.0004 | 0.0001 | 0.0059 | −0.0001 | 0.0005 |
| −0.170 | 1.19×10¹⁸ | 0.0248 | −0.0009 | 0.0001 | 0.0127 | −0.0003 | 0.0010 |
| −0.150 | 2.57×10¹⁸ | 0.0537 | −0.0019 | 0.0002 | 0.0276 | −0.0007 | 0.0022 |
| −0.130 | 5.55×10¹⁸ | 0.1158 | −0.0041 | 0.0005 | 0.0595 | −0.0014 | 0.0048 |
| −0.110 | 1.20×10¹⁹ | 0.2484 | −0.0089 | 0.0011 | 0.1275 | −0.0031 | 0.0102 |
| −0.090 | 2.57×10¹⁹ | 0.5264 | −0.0189 | 0.0023 | 0.2702 | −0.0065 | 0.0216 |
| −0.070 | 5.43×10¹⁹ | 1.0879 | −0.0395 | 0.0048 | 0.5579 | −0.0133 | 0.0444 |

Between those rows, the 1.0×10¹⁷ holes per cm³ of a net doping of 10¹⁷ have this σ/τ, in the same unit:

```
    0.002095    -0.000074     0.000009
   -0.000074     0.001076    -0.000026
    0.000009    -0.000026     0.000086
```

Dividing by ne²/mₑ = 0.2818, also in that unit, gives 1/m in 1/mₑ:

```
    0.00744    -0.00026     0.00003
   -0.00026     0.00382    -0.00009
    0.00003    -0.00009     0.00031
```

Its principal masses are over 30 along [1 0 0], over 30 along (0.07, 1.00, −0.03) and over 30 along [0 0 1]. The conductivity mass of grains side by side is their harmonic mean, 259 mₑ, which says only that the band is flat and its carriers are localised. The Fermi level lies 0.234 eV from the edge, inside the gap, where one parabolic band of free electrons would hold 2.95×10¹⁵ per cm³. The density-of-states mass is therefore (1.00×10¹⁷/2.95×10¹⁵)^(2/3) = 10.5 mₑ.

With four different tenths of the k-points left out of the fit, though never the two at the edges, the conductivity mass is 261.2, 260.2, 261.0 and 259.7. Its largest change, 1.7 mₑ, is taken as the error from the sampling.

For electrons at 300 K, BoltzTraP2 returned these densities and conductivities, with σ/τ in 10¹⁶ S/(m s):

| Fermi level into the band (eV) | Electrons per cm³ | xx | xy | xz | yy | yz | zz |
| --- | --- | --- | --- | --- | --- | --- | --- |
| −0.250 | 1.44×10¹⁶ | 0.0054 | −0.0001 | −0.0002 | 0.0043 | −0.0001 | 0.0005 |
| −0.230 | 3.12×10¹⁶ | 0.0118 | −0.0003 | −0.0005 | 0.0092 | −0.0002 | 0.0010 |
| −0.210 | 6.77×10¹⁶ | 0.0255 | −0.0007 | −0.0011 | 0.0200 | −0.0005 | 0.0022 |
| −0.190 | 1.47×10¹⁷ | 0.0553 | −0.0014 | −0.0025 | 0.0434 | −0.0011 | 0.0048 |
| −0.170 | 3.18×10¹⁷ | 0.1198 | −0.0031 | −0.0054 | 0.0941 | −0.0025 | 0.0104 |
| −0.150 | 6.89×10¹⁷ | 0.2593 | −0.0067 | −0.0116 | 0.2036 | −0.0053 | 0.0225 |
| −0.130 | 1.49×10¹⁸ | 0.5610 | −0.0143 | −0.0250 | 0.4403 | −0.0115 | 0.0486 |
| −0.110 | 3.23×10¹⁸ | 1.2103 | −0.0306 | −0.0539 | 0.9491 | −0.0247 | 0.1047 |
| −0.090 | 6.95×10¹⁸ | 2.5976 | −0.0643 | −0.1149 | 2.0331 | −0.0528 | 0.2239 |
| −0.070 | 1.49×10¹⁹ | 5.5120 | −0.1300 | −0.2407 | 4.2969 | −0.1107 | 0.4719 |
| −0.050 | 3.14×10¹⁹ | 11.4261 | −0.2421 | −0.4858 | 8.8324 | −0.2241 | 0.9652 |
| −0.030 | 6.45×10¹⁹ | 22.6179 | −0.3693 | −0.9128 | 17.1926 | −0.4236 | 1.8636 |

Between those rows, the 1.0×10¹⁷ electrons per cm³ of a net doping of 10¹⁷ have this σ/τ, in the same unit:

```
    0.037655    -0.000969    -0.001685
   -0.000969     0.029576    -0.000773
   -0.001685    -0.000773     0.003265
```

Dividing by ne²/mₑ = 0.2818, also in that unit, gives 1/m in 1/mₑ:

```
    0.13363    -0.00344    -0.00598
   -0.00344     0.10496    -0.00274
   -0.00598    -0.00274     0.01159
```

Its principal masses are 7.4 along [1 0 0], 9.6 along (0.11, 0.99, −0.04) and over 30 along [0 0 1]. The conductivity mass of grains side by side is their harmonic mean, 12.0 mₑ. The Fermi level lies 0.200 eV from the edge, inside the gap, where one parabolic band of free electrons would hold 1.10×10¹⁶ per cm³. The density-of-states mass is therefore (1.00×10¹⁷/1.10×10¹⁶)^(2/3) = 4.36 mₑ.

With four different tenths of the k-points left out of the fit, though never the two at the edges, the conductivity mass is 12.03, 12.09, 11.98 and 12.03. Its largest change, 0.10 mₑ, is taken as the error from the sampling. BoltzTraP2's four fits and sums, for both carriers, took 16 s on 4 CPUs (AMD EPYC).

Hotter carriers reach further from the edge, where a band is no longer a parabola and other valleys begin:

| Carriers | T (K) | Lightest | Middle | Heaviest | Conductivity mass | Density-of-states mass |
| --- | --- | --- | --- | --- | --- | --- |
| holes | 300 | over 30 | over 30 | over 30 | over 30 | 10.5 |
| holes | 600 | over 30 | over 30 | over 30 | over 30 | 6.58 |
| holes | 900 | over 30 | over 30 | over 30 | over 30 | 4.97 |
| electrons | 300 | 7.45 | 9.55 | over 30 | 12.0 | 4.36 |
| electrons | 600 | 13.7 | 20.6 | over 30 | 23.5 | 3.59 |
| electrons | 900 | 19.7 | over 30 | over 30 | over 30 | 3.21 |

### The undoped crystal

A band holds carriers as N = 2(m kT/2πħ²)^(3/2) levels at its edge would, with m the density-of-states mass above. Heat then excites nᵢ = √(N_c N_v) exp(−E_g/2kT) of each kind. The gap is 3.186 + 2.114 = 5.300 eV, with the correction from the dielectric-dependent hybrid of r²SCAN, and is kept at its value for atoms at rest. Hybrids differ in how much exact exchange they mix in, and so in the gap. In the calculation of this polymorph's optics, HSE06 widens it by 3.933 − 3.167 = 0.766 eV. That would multiply nᵢ at 300 K by exp((2.114 − 0.766) eV/2kT), which is about 2.1×10¹¹, and shows how uncertain nᵢ is.

| T (K) | N_c (per cm³) | N_v (per cm³) | E_g/2kT | nᵢ (per cm³) | Fermi level above the valence top (eV) |
| --- | --- | --- | --- | --- | --- |
| 300 | 2.28×10²⁰ | 8.52×10²⁰ | 102.50 | 1.34×10⁻²⁴ | 2.667 |
| 600 | 4.82×10²⁰ | 1.20×10²¹ | 51.25 | 0.0419 | 2.673 |
| 900 | 7.48×10²⁰ | 1.44×10²¹ | 34.17 | 1.51×10⁶ | 2.675 |

### Limits

A mass's error bar is its largest change when a tenth of the k-points is left out of the fit. That covers the sampling alone, and not the functional or the model. Spin–orbit coupling is left out of F2-6, though heavy elements make up much of a band edge in the run that relaxed the cell, so that side's mass is uncertain. No Boltzmann mobility is given for holes. The holes' conductivity mass is over 3 electron masses, so they would go only about an atomic spacing between collisions, and band transport doesn't describe them. No Boltzmann mobility is given for electrons. The electrons' conductivity mass is over 3 electron masses, so they would go only about an atomic spacing between collisions, and band transport doesn't describe them. Whether the crystal can be doped is a question for its defects.

## Thermoelectric transport in KY6AgAuBr21 (F2-6)

The bands are VASP's, in r²SCAN, with a Hubbard U where the polymorph has one.

The values are those of state F2-6, which stands for the polymorph. The bands, and any rates of scattering, are those of the calculation of the carriers.

### From the bands alone

The Seebeck coefficient S is the mean entropy that a carrier takes with it, over its charge. It depends on how the time between collisions changes with energy, and not on its size, so with few carriers, all of one kind, the bands nearly settle it. Rigid bands are filled to each doping. Two simple models show how much it hangs on the scattering: one time for all carriers, and a rate in proportion to the density of states, as sound waves give. σ/τ is the conductivity for each second of that one time. A mean S is tr(σS)/tr σ, in which each direction counts by its conductivity, so off-diagonal terms can put it outside the three entries shown. The second model's rate can turn the sign of S, which is that model's doing and no prediction. Where heat excites about as many carriers as the doping gives, electrons and holes cancel in S, which then hangs on the gap and on the ratio of their times.

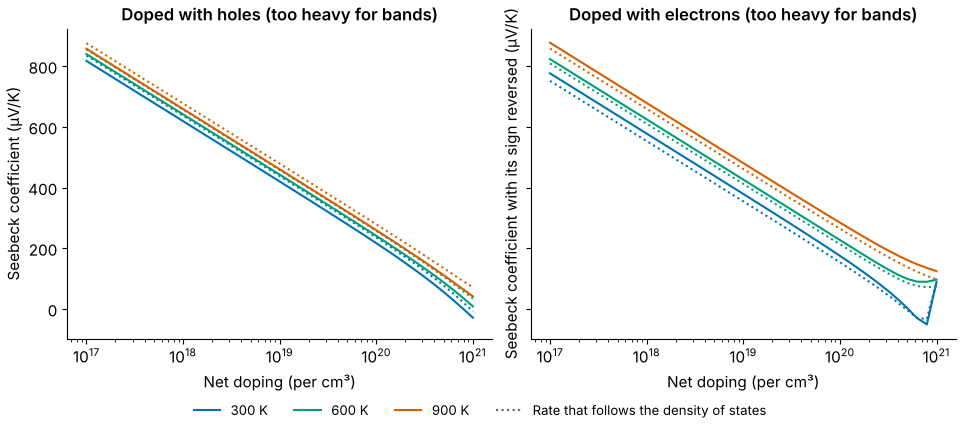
The Seebeck coefficient of KY6AgAuBr21 (F2-6) from its bands alone, for grains side by side. Solid lines give every carrier the same time between collisions, and dotted ones a rate of scattering in proportion to the density of states. Where the carriers are too heavy for bands, the values are only formal.

With holes, which are too heavy for band transport, so that these are formal values, BoltzTraP2's sums give the following, with S in μV/K:

| T (K) | Net doping per cm³ | Fermi level into the band (eV) | S xx | S yy | S zz | Mean S | Mean S in the second model | σ/τ (S/(m s)) |
| --- | --- | --- | --- | --- | --- | --- | --- | --- |
| 300 | 10¹⁷ | −0.234 | +820 | +812 | +811 | +817 | +835 | 1.09×10¹³ |
| 300 | 3×10¹⁷ | −0.206 | +726 | +717 | +717 | +723 | +740 | 3.26×10¹³ |
| 300 | 10¹⁸ | −0.174 | +622 | +614 | +613 | +619 | +637 | 1.09×10¹⁴ |
| 300 | 3×10¹⁸ | −0.146 | +527 | +519 | +518 | +524 | +542 | 3.25×10¹⁴ |
| 300 | 10¹⁹ | −0.115 | +423 | +415 | +414 | +420 | +438 | 1.08×10¹⁵ |
| 300 | 3×10¹⁹ | −0.086 | +327 | +319 | +319 | +324 | +342 | 3.18×10¹⁵ |
| 300 | 10²⁰ | −0.053 | +220 | +210 | +212 | +217 | +235 | 9.96×10¹⁵ |
| 300 | 3×10²⁰ | −0.020 | +116 | +101 | +109 | +111 | +131 | 2.48×10¹⁶ |
| 300 | 10²¹ | +0.034 | −14 | −69 | −11 | −29 | −8 | 3.45×10¹⁶ |
| 600 | 10¹⁷ | −0.486 | +844 | +829 | +850 | +840 | +855 | 5.06×10¹² |
| 600 | 3×10¹⁷ | −0.429 | +750 | +734 | +755 | +745 | +761 | 1.52×10¹³ |
| 600 | 10¹⁸ | −0.366 | +646 | +631 | +651 | +641 | +657 | 5.05×10¹³ |
| 600 | 3×10¹⁸ | −0.310 | +551 | +536 | +556 | +547 | +562 | 1.51×10¹⁴ |
| 600 | 10¹⁹ | −0.247 | +447 | +432 | +453 | +443 | +458 | 5.02×10¹⁴ |
| 600 | 3×10¹⁹ | −0.190 | +352 | +336 | +357 | +347 | +363 | 1.49×10¹⁵ |
| 600 | 10²⁰ | −0.125 | +246 | +229 | +252 | +241 | +257 | 4.71×10¹⁵ |
| 600 | 3×10²⁰ | −0.062 | +144 | +125 | +154 | +139 | +156 | 1.22×10¹⁶ |
| 600 | 10²¹ | +0.030 | +16 | −18 | +48 | +9 | +34 | 2.21×10¹⁶ |
| 900 | 10¹⁷ | −0.743 | +860 | +848 | +888 | +857 | +876 | 3.22×10¹² |
| 900 | 3×10¹⁷ | −0.658 | +765 | +753 | +793 | +763 | +781 | 9.67×10¹² |
| 900 | 10¹⁸ | −0.564 | +662 | +649 | +689 | +659 | +677 | 3.22×10¹³ |
| 900 | 3×10¹⁸ | −0.479 | +567 | +554 | +595 | +564 | +583 | 9.65×10¹³ |
| 900 | 10¹⁹ | −0.385 | +463 | +450 | +491 | +460 | +479 | 3.20×10¹⁴ |
| 900 | 3×10¹⁹ | −0.299 | +368 | +355 | +396 | +365 | +384 | 9.50×10¹⁴ |
| 900 | 10²⁰ | −0.203 | +262 | +249 | +293 | +259 | +279 | 3.04×10¹⁵ |
| 900 | 3×10²⁰ | −0.110 | +162 | +149 | +199 | +160 | +181 | 8.07×10¹⁵ |
| 900 | 10²¹ | +0.019 | +41 | +30 | +112 | +41 | +71 | 1.66×10¹⁶ |

With four different tenths of the k-points left out of the fit, the mean S at 300 K and 10¹⁹ holes per cm³ is +419.8, +420.0, +420.1 and +420.0.

With electrons, which are too heavy for band transport, so that these are formal values, BoltzTraP2's sums give the following, with S in μV/K:

| T (K) | Net doping per cm³ | Fermi level into the band (eV) | S xx | S yy | S zz | Mean S | Mean S in the second model | σ/τ (S/(m s)) |
| --- | --- | --- | --- | --- | --- | --- | --- | --- |
| 300 | 10¹⁷ | −0.200 | −786 | −767 | −767 | −776 | −752 | 2.35×10¹⁴ |
| 300 | 3×10¹⁷ | −0.172 | −692 | −672 | −672 | −682 | −657 | 7.05×10¹⁴ |
| 300 | 10¹⁸ | −0.140 | −588 | −568 | −568 | −578 | −553 | 2.35×10¹⁵ |
| 300 | 3×10¹⁸ | −0.112 | −493 | −473 | −474 | −483 | −458 | 7.02×10¹⁵ |
| 300 | 10¹⁹ | −0.080 | −389 | −369 | −370 | −379 | −354 | 2.32×10¹⁶ |
| 300 | 3×10¹⁹ | −0.051 | −293 | −273 | −275 | −283 | −259 | 6.77×10¹⁶ |
| 300 | 10²⁰ | −0.017 | −184 | −164 | −170 | −175 | −154 | 2.05×10¹⁷ |
| 300 | 3×10²⁰ | +0.021 | −74 | −53 | −71 | −65 | −50 | 4.54×10¹⁷ |
| 300 | 10²¹ | +0.122 | −104 | −8 | −184 | −89 | −90 | 3.07×10¹⁷ |
| 600 | 10¹⁷ | −0.439 | −830 | −807 | −872 | −823 | −809 | 1.20×10¹⁴ |
| 600 | 3×10¹⁷ | −0.382 | −735 | −712 | −777 | −728 | −714 | 3.60×10¹⁴ |
| 600 | 10¹⁸ | −0.319 | −631 | −609 | −674 | −625 | −610 | 1.20×10¹⁵ |
| 600 | 3×10¹⁸ | −0.262 | −537 | −514 | −579 | −530 | −516 | 3.59×10¹⁵ |
| 600 | 10¹⁹ | −0.200 | −433 | −410 | −476 | −426 | −412 | 1.19×10¹⁶ |
| 600 | 3×10¹⁹ | −0.142 | −338 | −315 | −383 | −331 | −317 | 3.50×10¹⁶ |
| 600 | 10²⁰ | −0.076 | −233 | −209 | −285 | −227 | −213 | 1.09×10¹⁷ |
| 600 | 3×10²⁰ | −0.008 | −139 | −112 | −211 | −134 | −121 | 2.69×10¹⁷ |
| 600 | 10²¹ | +0.106 | −89 | −79 | −189 | −97 | −73 | 5.41×10¹⁷ |
| 900 | 10¹⁷ | −0.692 | −874 | −864 | −967 | −877 | −858 | 8.25×10¹³ |
| 900 | 3×10¹⁷ | −0.607 | −779 | −769 | −873 | −783 | −763 | 2.47×10¹⁴ |
| 900 | 10¹⁸ | −0.513 | −675 | −665 | −769 | −679 | −659 | 8.24×10¹⁴ |
| 900 | 3×10¹⁸ | −0.428 | −581 | −570 | −674 | −584 | −565 | 2.47×10¹⁵ |
| 900 | 10¹⁹ | −0.334 | −477 | −467 | −571 | −481 | −461 | 8.20×10¹⁵ |
| 900 | 3×10¹⁹ | −0.248 | −383 | −373 | −478 | −386 | −367 | 2.43×10¹⁶ |
| 900 | 10²⁰ | −0.151 | −280 | −271 | −378 | −284 | −264 | 7.78×10¹⁶ |
| 900 | 3×10²⁰ | −0.055 | −189 | −184 | −294 | −196 | −175 | 2.09×10¹⁷ |
| 900 | 10²¹ | +0.075 | −104 | −127 | −212 | −124 | −97 | 5.32×10¹⁷ |

With four different tenths of the k-points left out of the fit, the mean S at 300 K and 10¹⁹ electrons per cm³ is −378.4, −378.2, −378.9 and −378.9.

### Limits

The error bar on a Seebeck coefficient from the bands alone is its largest change when a tenth of the k-points is left out of the fit. That covers the sampling alone, and not the functional or the model. Spin–orbit coupling is left out of F2-6, though heavy elements make up much of a band edge in the run that relaxed the cell, so that side's mass is uncertain. No power factor is given for holes. The holes' conductivity mass is over 3 electron masses, so they would go only about an atomic spacing between collisions, and band transport doesn't describe them. No power factor is given for electrons. The electrons' conductivity mass is over 3 electron masses, so they would go only about an atomic spacing between collisions, and band transport doesn't describe them. The holes are so heavy that they may hop, and the Seebeck coefficient of a band then doesn't apply. The electrons are so heavy that they may hop, and the Seebeck coefficient of a band then doesn't apply. The bands are taken as rigid, and as they are at 0 K. Whether the crystal can be doped so far, or survives these temperatures, isn't decided here.
